# Simulated properties of ZrTa2In3F23, polymorph F3

The nominal charges in ZrTa2In3F23 are Zr +4, Ta +5, In +3 and F -1. A structure search gave the polymorphs and their orderings their names. “The learned potential” is the interatomic potential of that search. Our DFT code, like VASP, is a plane-wave DFT code. These logs supplement a report on the compound, whose other calculations supply the inputs that aren't derived here.

F3-1, one ordering of polymorph F3, as relaxed in r²SCAN+rVV10 with no U, in fractional coordinates:
P1; a 5.261, b 9.751, c 16.369, α 88.3, β 86.0, γ 86.5
Zr 0.256 0.823 0.669
Zr 0.778 0.348 0.676
Ta 0.718 0.282 0.122
Ta 0.850 0.689 0.388
Ta 0.245 0.756 0.107
Ta 0.325 0.203 0.394
In 0.241 0.481 0.972
In 0.335 0.532 0.555
In 0.757 0.648 0.822
In 0.740 0.957 0.970
In 0.815 0.993 0.546
In 0.263 0.145 0.828
F 0.770 0.113 0.056
F 0.542 0.363 0.023
F 0.451 0.535 0.864
F 0.645 0.828 0.883
F 0.918 0.575 0.929
F 0.020 0.334 0.055
F 0.666 0.453 0.167
F 0.403 0.220 0.158
F 0.011 0.251 0.355
F 0.297 0.361 0.467
F 0.315 0.974 0.756
F 0.131 0.376 0.619
F 0.497 0.495 0.686
F 0.083 0.644 0.643
F 0.143 0.784 0.368
F 0.899 0.198 0.203
F 0.019 0.605 0.486
F 0.571 0.747 0.729
F 0.903 0.470 0.765
F 0.085 0.747 0.782
F 0.956 0.529 0.336
F 0.545 0.605 0.439
F 0.682 0.415 0.558
F 0.408 0.917 0.038
F 0.979 0.805 0.023
F 0.075 0.019 0.913
F 0.174 0.315 0.900
F 0.575 0.112 0.898
F 0.079 0.914 0.152
F 0.170 0.682 0.212
F 0.424 0.664 0.005
F 0.675 0.764 0.302
F 0.721 0.853 0.455
F 0.607 0.132 0.461
F 0.507 0.711 0.584
F 0.919 0.938 0.671
F 0.794 0.177 0.607
F 0.580 0.747 0.138
F 0.097 0.575 0.088
F 0.512 0.313 0.321
F 0.975 0.209 0.753
F 0.460 0.975 0.605
F 0.494 0.249 0.741
F 0.391 0.049 0.331
F 0.118 0.100 0.479
F 0.117 0.850 0.546
Zr has 7 or 8 F at 2.00–2.20 Å; Ta has 6 or 7 F at 1.83–2.10 Å; In has 6 to 8 F at 2.04–2.37 Å.
By those neighbours, no two Zr share an anion; no two Ta share an anion; the In polyhedra share corners with one another and form isolated groups and sheets. All the bonds between cations and anions together form sheets.

A calculation below may use another cell or other axes, or relax the structure again.

## Charges and bonding of ZrTa2In3F23 in polymorph F3

Values are for ordering F3-1 (P1) alone. It stands for 100% of this polymorph's weight at 300 K, which includes any orderings that have no DFT of their own.

Bader's analysis divides space at the surfaces across which the electron density has no gradient, so that each nucleus has a basin. The basins were found in the density of all electrons, rebuilt from the projector-augmented waves, with the weights of Yu and Trinkle in critic2. The smooth valence density was then added up in them, since a grid can't resolve the cusps at the nuclei.

The cell has 58 atoms, and these vectors in Å, which fix the axes x, y and z and all fractional coordinates: a₁ = (5.2614, 0.0014, 0.0028); a₂ = (0.5941, 9.7331, -0.0383); a₃ = (1.1321, 0.4881, 16.3223). The density is that of r²SCAN+rVV10 in VASP at 600 eV, on a 3×2×1 mesh of k-points, and is tabulated on a grid of 80×144×240 points.

```
       N       E                     dE             d eps       ncg     rms          rms(c)
DAV:   1    -0.705794906126E+03   -0.70579E+03   -0.13316E+01  4288   0.222E+01    0.713E+01
DAV:   2    -0.705276156496E+03    0.51875E+00   -0.14606E+00  4656   0.110E+01    0.429E+01
DAV:   3    -0.705302792236E+03   -0.26636E-01   -0.58830E-01  4640   0.571E+00    0.198E+00
DAV:   4    -0.705275631701E+03    0.27161E-01   -0.14486E-01  4344   0.436E+00    0.120E+00
DAV:   5    -0.705276810460E+03   -0.11788E-02   -0.29799E-02  4656   0.108E+00    0.877E-01
DAV:   6    -0.705277358313E+03   -0.54785E-03   -0.83590E-03  4576   0.718E-01    0.855E-01
DAV:   7    -0.705276773808E+03    0.58451E-03   -0.21025E-03  4536   0.463E-01    0.161E-01
DAV:   8    -0.705276747623E+03    0.26185E-04   -0.41974E-04  3784   0.163E-01    0.490E-02
DAV:   9    -0.705276737686E+03    0.99370E-05   -0.49854E-05  2000   0.947E-02
   1 F= -.70527674E+03 E0= -.70527674E+03  d E =-.449443E-27
```

This is critic2's table, with the atoms in order of atomic number. Volumes are in bohr³, each of 0.14818 Å³. The last column has the valence electrons in each basin, and the columns cp, ncp and mult, which label the sites, aren't used. Nor are Pop and Lap, the sums of the whole density and its Laplacian, which the cusps spoil.

```
* Integrated atomic properties
# Integrable properties 1 to 4
# Id   cp   ncp   Name  Z   mult     Volume            Pop             Lap          electrons
  1    1    1      F    9   --   1.05536101E+02  9.66061419E+00  1.09535488E-01  7.71967207E+00
  2    2    2      F    9   --   1.03631136E+02  9.66792432E+00 -1.12397899E-01  7.73177371E+00
  3    3    3      F    9   --   1.05793153E+02  9.79119726E+00 -5.24307702E-02  7.73966946E+00
  4    4    4      F    9   --   1.04609652E+02  9.73901470E+00 -6.28927049E-01  7.73686773E+00
  5    5    5      F    9   --   1.00511360E+02  9.72823169E+00  1.09730786E-01  7.73742695E+00
  6    6    6      F    9   --   9.75960251E+01  9.73682349E+00  1.09936134E-01  7.70350918E+00
  7    7    7      F    9   --   1.25539241E+02  9.62232710E+00 -8.92005117E-02  7.60441934E+00
  8    8    8      F    9   --   1.25922570E+02  9.65925253E+00  1.89229763E-01  7.61707298E+00
  9    9    9      F    9   --   1.15252706E+02  9.71833601E+00  2.47047850E-01  7.60905179E+00
  10   10   10     F    9   --   9.86159726E+01  9.84871632E+00 -3.45240080E-02  7.71341656E+00
  11   11   11     F    9   --   9.85466969E+01  9.69656416E+00 -2.95587162E-02  7.74405456E+00
  12   12   12     F    9   --   9.64041049E+01  9.67812965E+00  1.84951972E-02  7.73724138E+00
  13   13   13     F    9   --   8.78967467E+01  9.69265481E+00  7.61305297E-02  7.72991206E+00
  14   14   14     F    9   --   8.67952542E+01  9.69883212E+00  3.56054495E-01  7.74011220E+00
  15   15   15     F    9   --   1.18319813E+02  9.56835430E+00  4.71606796E-01  7.61172764E+00
  16   16   16     F    9   --   1.24566154E+02  9.55586283E+00  1.89404247E-02  7.58601595E+00
  17   17   17     F    9   --   8.84236217E+01  9.67180283E+00 -3.03650981E-01  7.72322374E+00
  18   18   18     F    9   --   8.59125795E+01  9.69571041E+00 -2.86403635E-01  7.73295122E+00
  19   19   19     F    9   --   9.79325181E+01  9.67447168E+00 -6.18655462E-02  7.73456883E+00
  20   20   20     F    9   --   1.00784235E+02  9.67268917E+00  6.54234791E-02  7.74326548E+00
  21   21   21     F    9   --   1.25880381E+02  9.56489604E+00 -2.10982343E-01  7.60591359E+00
  22   22   22     F    9   --   1.00445893E+02  9.66792953E+00 -1.90942975E-01  7.70796004E+00
  23   23   23     F    9   --   9.79229937E+01  9.69176027E+00 -4.73524972E-01  7.73224311E+00
  24   24   24     F    9   --   1.00231251E+02  9.74672033E+00  2.29914601E-02  7.72409645E+00
  25   25   25     F    9   --   9.06995936E+01  9.68760925E+00 -7.43131245E-02  7.72696198E+00
  26   26   26     F    9   --   1.09090564E+02  9.89358872E+00 -1.46935707E-01  7.74033438E+00
  27   27   27     F    9   --   1.10542666E+02  9.82476495E+00 -2.80129040E-02  7.74494886E+00
  28   28   28     F    9   --   1.13952559E+02  9.74635644E+00 -1.45390214E-01  7.74430475E+00
  29   29   29     F    9   --   1.33188864E+02  9.54233615E+00 -1.09967609E-01  7.62111268E+00
  30   30   30     F    9   --   1.15549628E+02  9.62046886E+00  5.74492903E-02  7.62001383E+00
  31   31   31     F    9   --   9.17694614E+01  9.77251380E+00 -4.45751204E-02  7.72725455E+00
  32   32   32     F    9   --   1.28898618E+02  9.61015556E+00 -8.72932643E-02  7.59361712E+00
  33   33   33     F    9   --   1.00605491E+02  9.76435528E+00 -1.11374323E-01  7.72082106E+00
  34   34   34     F    9   --   9.97201179E+01  9.67503249E+00  9.48989004E-02  7.71598353E+00
  35   35   35     F    9   --   8.51383553E+01  9.68384320E+00  8.10424441E-02  7.73420754E+00
  36   36   36     F    9   --   9.81366431E+01  9.74241636E+00  9.82722374E-01  7.73117492E+00
  37   37   37     F    9   --   9.46797712E+01  9.66474447E+00  4.42623277E-01  7.73451350E+00
  38   38   38     F    9   --   1.12413497E+02  9.58052258E+00 -4.63803528E-01  7.62327084E+00
  39   39   39     F    9   --   9.63800577E+01  9.79839278E+00  5.96679943E-02  7.69761841E+00
  40   40   40     F    9   --   1.20543368E+02  1.00014827E+01 -8.70520575E-02  7.62056159E+00
  41   41   41     F    9   --   1.01332125E+02  9.80738475E+00  7.54627426E-02  7.74365869E+00
  42   42   42     F    9   --   9.63115045E+01  9.70094375E+00  6.03553002E-02  7.73342150E+00
  43   43   43     F    9   --   1.02878621E+02  9.73318095E+00 -4.34142407E-02  7.73969097E+00
  44   44   44     F    9   --   1.44185993E+02  9.58877913E+00 -1.40010266E-01  7.61121122E+00
  45   45   45     F    9   --   1.00480662E+02  9.68462755E+00 -4.99910572E-02  7.72339771E+00
  46   46   46     F    9   --   8.67858875E+01  9.70286589E+00  6.65559023E-01  7.73237130E+00
  47   47   47     Zr   40  --   6.23889199E+01  3.54426950E+01 -2.74047178E-02  9.09129212E+00
  48   48   48     Zr   40  --   6.52330566E+01  3.68251415E+01  1.95090970E-01  9.09552221E+00
  49   49   49     In   49  --   7.33240978E+01  4.50810550E+01  8.59765864E-02  1.07517507E+01
  50   50   50     In   49  --   7.00435969E+01  4.52387063E+01 -1.55242795E-01  1.07424616E+01
  51   51   51     In   49  --   7.44546637E+01  4.47523079E+01  2.98223628E-03  1.07599829E+01
  52   52   52     In   49  --   7.60756535E+01  4.58908503E+01 -7.00878327E-02  1.07570609E+01
  53   53   53     In   49  --   7.36262956E+01  5.80297986E+01 -8.41565543E-01  1.07441756E+01
  54   54   54     In   49  --   7.62087289E+01  4.55833293E+01  7.64656695E-02  1.07534232E+01
  55   55   55     Ta   73  --   6.10337781E+01  6.38681178E+01  7.77721779E-03  9.78865329E+00
  56   56   56     Ta   73  --   6.10500383E+01  7.25661520E+01 -1.52391017E-01  9.78756324E+00
  57   57   57     Ta   73  --   6.00982959E+01  6.68985567E+01  6.38012654E-01  9.79495744E+00
  58   58   58     Ta   73  --   6.11455043E+01  6.66395317E+01 -6.79743545E-02  9.78653048E+00
------------------------------------------------------------------------------------------------
  Sum                            5.64103684E+03  1.07309142E+03 -1.09004333E-11  4.75999991E+02
```

critic2 took 12.7 s, reading the grids included, with 16 threads (Intel(R) Xeon(R) Processor @ 2.80GHz).

The basins hold 476.000 of the cell's 476 valence electrons, and fill 835.92 of its 835.92 Å³. An atom's charge is the valence count that the calculation gives it, less the electrons N in its basin. Its radius is that of a sphere of the basin's volume.

| Site | Atoms | Fractional position | Valence | N | Charge (e) | Volume (Å³) | Radius (Å) |
| --- | --- | --- | --- | --- | --- | --- | --- |
| Zr1 | 1 | 0.256 0.823 0.669 | 12 | 9.091 | +2.909 | 9.25 | 1.30 |
| Zr2 | 1 | 0.778 0.348 0.676 | 12 | 9.095 | +2.905 | 9.67 | 1.32 |
| Ta1 | 1 | 0.718 0.282 0.122 | 13 | 9.789 | +3.211 | 9.04 | 1.29 |
| Ta2 | 1 | 0.850 0.689 0.388 | 13 | 9.788 | +3.212 | 9.05 | 1.29 |
| Ta3 | 1 | 0.245 0.756 0.107 | 13 | 9.795 | +3.205 | 8.91 | 1.29 |
| Ta4 | 1 | 0.325 0.203 0.394 | 13 | 9.787 | +3.213 | 9.06 | 1.29 |
| In1 | 1 | 0.241 0.481 0.972 | 13 | 10.752 | +2.248 | 10.87 | 1.37 |
| In2 | 1 | 0.335 0.532 0.555 | 13 | 10.742 | +2.258 | 10.38 | 1.35 |
| In3 | 1 | 0.757 0.648 0.822 | 13 | 10.760 | +2.240 | 11.03 | 1.38 |
| In4 | 1 | 0.740 0.957 0.970 | 13 | 10.757 | +2.243 | 11.27 | 1.39 |
| In5 | 1 | 0.815 0.993 0.546 | 13 | 10.744 | +2.256 | 10.91 | 1.38 |
| In6 | 1 | 0.263 0.145 0.828 | 13 | 10.753 | +2.247 | 11.29 | 1.39 |
| F1 | 1 | 0.770 0.113 0.056 | 7 | 7.720 | -0.720 | 15.64 | 1.55 |
| F2 | 1 | 0.542 0.363 0.023 | 7 | 7.732 | -0.732 | 15.36 | 1.54 |
| F3 | 1 | 0.451 0.535 0.864 | 7 | 7.740 | -0.740 | 15.68 | 1.55 |
| F4 | 1 | 0.645 0.828 0.883 | 7 | 7.737 | -0.737 | 15.50 | 1.55 |
| F5 | 1 | 0.918 0.575 0.929 | 7 | 7.737 | -0.737 | 14.89 | 1.53 |
| F6 | 1 | 0.020 0.334 0.055 | 7 | 7.704 | -0.704 | 14.46 | 1.51 |
| F7 | 1 | 0.666 0.453 0.167 | 7 | 7.604 | -0.604 | 18.60 | 1.64 |
| F8 | 1 | 0.403 0.220 0.158 | 7 | 7.617 | -0.617 | 18.66 | 1.65 |
| F9 | 1 | 0.011 0.251 0.355 | 7 | 7.609 | -0.609 | 17.08 | 1.60 |
| F10 | 1 | 0.297 0.361 0.467 | 7 | 7.713 | -0.713 | 14.61 | 1.52 |
| F11 | 1 | 0.315 0.974 0.756 | 7 | 7.744 | -0.744 | 14.60 | 1.52 |
| F12 | 1 | 0.131 0.376 0.619 | 7 | 7.737 | -0.737 | 14.29 | 1.51 |
| F13 | 1 | 0.497 0.495 0.686 | 7 | 7.730 | -0.730 | 13.02 | 1.46 |
| F14 | 1 | 0.083 0.644 0.643 | 7 | 7.740 | -0.740 | 12.86 | 1.45 |
| F15 | 1 | 0.143 0.784 0.368 | 7 | 7.612 | -0.612 | 17.53 | 1.61 |
| F16 | 1 | 0.899 0.198 0.203 | 7 | 7.586 | -0.586 | 18.46 | 1.64 |
| F17 | 1 | 0.019 0.605 0.486 | 7 | 7.723 | -0.723 | 13.10 | 1.46 |
| F18 | 1 | 0.571 0.747 0.729 | 7 | 7.733 | -0.733 | 12.73 | 1.45 |
| F19 | 1 | 0.903 0.470 0.765 | 7 | 7.735 | -0.735 | 14.51 | 1.51 |
| F20 | 1 | 0.085 0.747 0.782 | 7 | 7.743 | -0.743 | 14.93 | 1.53 |
| F21 | 1 | 0.956 0.529 0.336 | 7 | 7.606 | -0.606 | 18.65 | 1.65 |
| F22 | 1 | 0.545 0.605 0.439 | 7 | 7.708 | -0.708 | 14.88 | 1.53 |
| F23 | 1 | 0.682 0.415 0.558 | 7 | 7.732 | -0.732 | 14.51 | 1.51 |
| F24 | 1 | 0.408 0.917 0.038 | 7 | 7.724 | -0.724 | 14.85 | 1.52 |
| F25 | 1 | 0.979 0.805 0.023 | 7 | 7.727 | -0.727 | 13.44 | 1.47 |
| F26 | 1 | 0.075 0.019 0.913 | 7 | 7.740 | -0.740 | 16.17 | 1.57 |
| F27 | 1 | 0.174 0.315 0.900 | 7 | 7.745 | -0.745 | 16.38 | 1.58 |
| F28 | 1 | 0.575 0.112 0.898 | 7 | 7.744 | -0.744 | 16.89 | 1.59 |
| F29 | 1 | 0.079 0.914 0.152 | 7 | 7.621 | -0.621 | 19.74 | 1.68 |
| F30 | 1 | 0.170 0.682 0.212 | 7 | 7.620 | -0.620 | 17.12 | 1.60 |
| F31 | 1 | 0.424 0.664 0.005 | 7 | 7.727 | -0.727 | 13.60 | 1.48 |
| F32 | 1 | 0.675 0.764 0.302 | 7 | 7.594 | -0.594 | 19.10 | 1.66 |
| F33 | 1 | 0.721 0.853 0.455 | 7 | 7.721 | -0.721 | 14.91 | 1.53 |
| F34 | 1 | 0.607 0.132 0.461 | 7 | 7.716 | -0.716 | 14.78 | 1.52 |
| F35 | 1 | 0.507 0.711 0.584 | 7 | 7.734 | -0.734 | 12.62 | 1.44 |
| F36 | 1 | 0.919 0.938 0.671 | 7 | 7.731 | -0.731 | 14.54 | 1.51 |
| F37 | 1 | 0.794 0.177 0.607 | 7 | 7.734 | -0.734 | 14.03 | 1.50 |
| F38 | 1 | 0.580 0.747 0.138 | 7 | 7.623 | -0.623 | 16.66 | 1.58 |
| F39 | 1 | 0.097 0.575 0.088 | 7 | 7.698 | -0.698 | 14.28 | 1.51 |
| F40 | 1 | 0.512 0.313 0.321 | 7 | 7.621 | -0.621 | 17.86 | 1.62 |
| F41 | 1 | 0.975 0.209 0.753 | 7 | 7.744 | -0.744 | 15.02 | 1.53 |
| F42 | 1 | 0.460 0.975 0.605 | 7 | 7.733 | -0.733 | 14.27 | 1.50 |
| F43 | 1 | 0.494 0.249 0.741 | 7 | 7.740 | -0.740 | 15.25 | 1.54 |
| F44 | 1 | 0.391 0.049 0.331 | 7 | 7.611 | -0.611 | 21.37 | 1.72 |
| F45 | 1 | 0.118 0.100 0.479 | 7 | 7.723 | -0.723 | 14.89 | 1.53 |
| F46 | 1 | 0.117 0.850 0.546 | 7 | 7.732 | -0.732 | 12.86 | 1.45 |

For an error bar the charges were found again in r²SCAN with lighter settings: 500 eV, a 2×1×1 mesh, a grid of 64×120×200 points and no rVV10.

```
* Integrated atomic properties
# Integrable properties 1 to 4
# Id   cp   ncp   Name  Z   mult     Volume            Pop             Lap          electrons
  1    1    1      F    9   --   1.06089224E+02  9.63834100E+00 -1.62585677E-02  7.72114451E+00
  2    2    2      F    9   --   1.03712161E+02  9.60744789E+00  2.15198567E-02  7.73230896E+00
  3    3    3      F    9   --   1.05471908E+02  9.80943995E+00 -1.78917272E-01  7.73947780E+00
  4    4    4      F    9   --   1.04807109E+02  9.60922177E+00 -1.61853785E-01  7.73797358E+00
  5    5    5      F    9   --   1.00194057E+02  9.79645167E+00  5.17017964E-02  7.73717917E+00
  6    6    6      F    9   --   9.70595489E+01  9.87735150E+00  1.32431454E-01  7.70277459E+00
  7    7    7      F    9   --   1.24908855E+02  9.47872800E+00  1.20161151E-01  7.60298350E+00
  8    8    8      F    9   --   1.25679909E+02  9.49428201E+00 -6.41239359E-01  7.61503398E+00
  9    9    9      F    9   --   1.14916575E+02  9.69602252E+00  2.02001909E-02  7.60665321E+00
  10   10   10     F    9   --   9.86343228E+01  9.65118816E+00  9.29018351E-03  7.71384824E+00
  11   11   11     F    9   --   9.86868325E+01  9.96738488E+00  1.85150432E-01  7.74554983E+00
  12   12   12     F    9   --   9.59468245E+01  9.70258564E+00  2.46026900E-02  7.73733744E+00
  13   13   13     F    9   --   8.78428581E+01  9.67829120E+00  5.34693685E-01  7.73039659E+00
  14   14   14     F    9   --   8.68131193E+01  9.62465037E+00  4.25023106E-02  7.74126417E+00
  15   15   15     F    9   --   1.18042657E+02  9.66657802E+00 -3.41666734E-02  7.60980341E+00
  16   16   16     F    9   --   1.24321206E+02  9.45296404E+00 -1.41421427E-01  7.58490084E+00
  17   17   17     F    9   --   8.82078431E+01  9.70555724E+00 -4.72796062E-02  7.72318606E+00
  18   18   18     F    9   --   8.57481512E+01  9.61667087E+00  2.56674168E-02  7.73377216E+00
  19   19   19     F    9   --   9.80164340E+01  9.73274921E+00  9.00675476E-02  7.73591752E+00
  20   20   20     F    9   --   1.00195334E+02  9.59606333E+00 -4.03744684E-02  7.74363562E+00
  21   21   21     F    9   --   1.24994007E+02  9.55080137E+00  1.00322574E-01  7.60482301E+00
  22   22   22     F    9   --   1.01208219E+02  9.69349104E+00  5.48829105E-02  7.70866926E+00
  23   23   23     F    9   --   9.79518862E+01  9.60832188E+00  2.07886134E-01  7.73311224E+00
  24   24   24     F    9   --   1.00356218E+02  9.81684475E+00 -1.75193776E-01  7.72536396E+00
  25   25   25     F    9   --   9.12628764E+01  9.57413599E+00 -7.74088413E-04  7.72792321E+00
  26   26   26     F    9   --   1.08681385E+02  9.63766817E+00 -1.00644698E-01  7.74033947E+00
  27   27   27     F    9   --   1.10238076E+02  9.94669223E+00  2.07451603E-02  7.74591740E+00
  28   28   28     F    9   --   1.14226338E+02  9.62699155E+00 -1.16581464E-02  7.74463840E+00
  29   29   29     F    9   --   1.33353053E+02  9.55170497E+00  1.08109267E-01  7.62070729E+00
  30   30   30     F    9   --   1.15185173E+02  9.61947400E+00 -4.96096371E-03  7.61955746E+00
  31   31   31     F    9   --   9.14084860E+01  9.85359383E+00  8.76544981E-02  7.72740167E+00
  32   32   32     F    9   --   1.28446076E+02  9.48732637E+00 -7.09829450E-02  7.59223597E+00
  33   33   33     F    9   --   1.00586496E+02  9.77020605E+00 -2.15752489E-01  7.72187926E+00
  34   34   34     F    9   --   9.92529634E+01  9.84035853E+00 -2.32494579E-01  7.71563683E+00
  35   35   35     F    9   --   8.52391838E+01  9.60410217E+00 -1.06700392E-01  7.73577496E+00
  36   36   36     F    9   --   9.82418523E+01  9.69599779E+00 -1.13936431E-01  7.73250777E+00
  37   37   37     F    9   --   9.52543221E+01  9.68735894E+00 -2.11338474E-01  7.73698127E+00
  38   38   38     F    9   --   1.11894895E+02  9.53440019E+00  2.90785788E-01  7.62175896E+00
  39   39   39     F    9   --   9.69308138E+01  9.66525047E+00  8.63091560E-02  7.69868375E+00
  40   40   40     F    9   --   1.20141205E+02  9.57874324E+00  1.69221271E-01  7.61945673E+00
  41   41   41     F    9   --   1.00974583E+02  9.65419938E+00 -1.94107092E-01  7.74409709E+00
  42   42   42     F    9   --   9.58771457E+01  9.76375230E+00  2.40671897E-01  7.73369266E+00
  43   43   43     F    9   --   1.02552452E+02  9.67959699E+00  6.51168913E-03  7.74006397E+00
  44   44   44     F    9   --   1.43978889E+02  9.91843456E+00  8.66829284E-02  7.61058803E+00
  45   45   45     F    9   --   1.00436329E+02  9.72331635E+00  9.69154425E-02  7.72372284E+00
  46   46   46     F    9   --   8.67040318E+01  9.73147937E+00 -3.86336286E-01  7.73397812E+00
  47   47   47     Zr   40  --   6.23886301E+01  3.56296695E+01  2.93914089E-01  9.08490713E+00
  48   48   48     Zr   40  --   6.52277406E+01  3.63135972E+01 -2.80748681E-01  9.09096124E+00
  49   49   49     In   49  --   7.36223655E+01  4.39201841E+01 -4.39578119E-02  1.07504037E+01
  50   50   50     In   49  --   7.01923535E+01  4.54839670E+01 -2.05002103E-01  1.07400335E+01
  51   51   51     In   49  --   7.47770614E+01  4.40044374E+01  3.94179891E-02  1.07591296E+01
  52   52   52     In   49  --   7.62257272E+01  4.55062293E+01 -5.50114686E-02  1.07558044E+01
  53   53   53     In   49  --   7.36571964E+01  4.76157041E+01  3.72669276E-01  1.07413047E+01
  54   54   54     In   49  --   7.65460497E+01  4.41062267E+01  6.43289102E-02  1.07526347E+01
  55   55   55     Ta   73  --   6.12209180E+01  6.73541828E+01  5.76544054E-01  9.79214909E+00
  56   56   56     Ta   73  --   6.12659620E+01  6.33148555E+01 -6.10758495E-03  9.79098431E+00
  57   57   57     Ta   73  --   6.01193185E+01  6.28037667E+01 -6.74997022E-01  9.79529821E+00
  58   58   58     Ta   73  --   6.14150265E+01  6.58673808E+01  1.30082542E-01  9.79030178E+00
  59    --   --    ??   --  --   2.37790488E-01  2.02815767E-04  4.40990720E-02  2.02751545E-04
  60    --   --    ??   --  --   3.69898437E-01  1.53107770E-04  1.53451010E-02  1.53051821E-04
  61    --   --    ??   --  --   2.08320757E-01  1.29863410E-04 -1.94249389E-02  1.29919691E-04
  62    --   --    ??   --  --   2.52611381E-01  1.60277990E-04 -7.59402662E-03  1.60355637E-04
  63    --   --    ??   --  --   6.95697353E-01  2.93974508E-04  2.73632510E-02  2.93945076E-04
  64    --   --    ??   --  --   2.63837195E-01  1.06307050E-04 -1.03108702E-02  1.06287275E-04
  65    --   --    ??   --  --   1.18828170E+00  2.87978372E-04  7.47552526E-03  2.87358739E-04
  66    --   --    ??   --  --   4.90167780E-01  7.86713150E-05  3.61878598E-03  7.87334240E-05
------------------------------------------------------------------------------------------------
  Sum                            5.64103684E+03  1.04713783E+03 -1.69694510E-12  4.75999978E+02
```

critic2 took 6.2 s, reading the grids included, with 16 threads (Intel(R) Xeon(R) Processor).

Then they were found with those settings in the hybrid HSE06.

```
       N       E                     dE             d eps       ncg     rms          rms(c)
DAV:   1    -0.436825408691E+03   -0.43683E+03   -0.89003E+00  1992   0.134E+01    0.122E+02
DAV:   2    -0.436940266740E+03   -0.11486E+00   -0.98497E-01  2112   0.573E+00    0.144E+02
DAV:   3    -0.436933668954E+03    0.65978E-02   -0.19774E-01  2008   0.294E+00    0.141E+02
DAV:   4    -0.436933434667E+03    0.23429E-03   -0.72354E-02  2008   0.144E+00    0.128E+02
DAV:   5    -0.436936948042E+03   -0.35134E-02   -0.31021E-02  1544   0.117E+00    0.110E+02
DAV:   6    -0.436939931357E+03   -0.29833E-02   -0.13894E-02  1096   0.752E-01    0.915E+01
DAV:   7    -0.436941902030E+03   -0.19707E-02   -0.76753E-03   984   0.764E-01    0.747E+01
DAV:   8    -0.436943397737E+03   -0.14957E-02   -0.48262E-03   768   0.618E-01    0.594E+01
DAV:   9    -0.436944527961E+03   -0.11302E-02   -0.35073E-03   720   0.720E-01    0.466E+01
DAV:  10    -0.436945395762E+03   -0.86780E-03   -0.29823E-03   672   0.591E-01    0.367E+01
DAV:  11    -0.436946122271E+03   -0.72651E-03   -0.24907E-03   672   0.704E-01    0.292E+01
DAV:  12    -0.436946600157E+03   -0.47789E-03   -0.21075E-03   624   0.552E-01    0.234E+01
DAV:  13    -0.436946956174E+03   -0.35602E-03   -0.17348E-03   624   0.663E-01    0.188E+01
DAV:  14    -0.436947235878E+03   -0.27970E-03   -0.15322E-03   624   0.504E-01
   1 F= -.43694724E+03 E0= -.43694724E+03  d E =-.211755E-62
```

```
* Integrated atomic properties
# Integrable properties 1 to 4
# Id   cp   ncp   Name  Z   mult     Volume            Pop             Lap          electrons
  1    1    1      F    9   --   1.06081210E+02  9.64655582E+00 -3.39068978E-02  7.72938456E+00
  2    2    2      F    9   --   1.03824973E+02  9.61514661E+00  5.90573903E-02  7.74024640E+00
  3    3    3      F    9   --   1.05664451E+02  9.81598882E+00 -1.83510187E-01  7.74624323E+00
  4    4    4      F    9   --   1.04994922E+02  9.61504768E+00 -1.82175886E-01  7.74392483E+00
  5    5    5      F    9   --   1.00312239E+02  9.80234685E+00  7.80305815E-02  7.74332548E+00
  6    6    6      F    9   --   9.71898995E+01  9.88745701E+00  1.33914966E-01  7.71302888E+00
  7    7    7      F    9   --   1.25275979E+02  9.49281500E+00  1.45882864E-01  7.61674731E+00
  8    8    8      F    9   --   1.26007571E+02  9.50794997E+00 -6.07425619E-01  7.62838019E+00
  9    9    9      F    9   --   1.15151995E+02  9.70939556E+00  1.13680974E-02  7.61966548E+00
  10   10   10     F    9   --   9.86446067E+01  9.66104348E+00  2.45128376E-03  7.72361761E+00
  11   11   11     F    9   --   9.87057025E+01  9.97567103E+00  1.80968659E-01  7.75388001E+00
  12   12   12     F    9   --   9.62057628E+01  9.71261650E+00 -2.34417830E-03  7.74741874E+00
  13   13   13     F    9   --   8.80762269E+01  9.69175453E+00  5.40927279E-01  7.74380985E+00
  14   14   14     F    9   --   8.70570378E+01  9.63604033E+00  3.63163578E-02  7.75256637E+00
  15   15   15     F    9   --   1.18256211E+02  9.68031112E+00 -2.70591701E-02  7.62305770E+00
  16   16   16     F    9   --   1.24487148E+02  9.46712723E+00 -1.53337915E-01  7.59857203E+00
  17   17   17     F    9   --   8.82414406E+01  9.71411543E+00 -4.10130050E-02  7.73172213E+00
  18   18   18     F    9   --   8.57952316E+01  9.62587791E+00  2.74597891E-02  7.74284828E+00
  19   19   19     F    9   --   9.82623245E+01  9.74239067E+00  9.82232497E-02  7.74566752E+00
  20   20   20     F    9   --   1.00442866E+02  9.60553736E+00 -4.02846873E-02  7.75307817E+00
  21   21   21     F    9   --   1.25279138E+02  9.56462358E+00  9.55818676E-02  7.61812266E+00
  22   22   22     F    9   --   1.01315587E+02  9.70352730E+00  8.96815586E-02  7.71852603E+00
  23   23   23     F    9   --   9.81534965E+01  9.61853423E+00  2.11189088E-01  7.74331610E+00
  24   24   24     F    9   --   1.00411036E+02  9.82445494E+00 -1.85287278E-01  7.73296584E+00
  25   25   25     F    9   --   9.13912516E+01  9.58179464E+00 -3.50583208E-04  7.73556487E+00
  26   26   26     F    9   --   1.08867797E+02  9.64360810E+00 -1.00588812E-01  7.74646037E+00
  27   27   27     F    9   --   1.10299987E+02  9.95270034E+00  5.13082887E-02  7.75222888E+00
  28   28   28     F    9   --   1.14638694E+02  9.63347899E+00 -6.20477939E-02  7.75130902E+00
  29   29   29     F    9   --   1.33600974E+02  9.56585208E+00  1.39508163E-01  7.63415657E+00
  30   30   30     F    9   --   1.15231192E+02  9.63326306E+00  1.06346550E-02  7.63271024E+00
  31   31   31     F    9   --   9.15809478E+01  9.86288555E+00  7.56109285E-02  7.73679758E+00
  32   32   32     F    9   --   1.28659969E+02  9.50139940E+00 -7.75415028E-02  7.60556991E+00
  33   33   33     F    9   --   1.00691530E+02  9.77904128E+00 -2.13479102E-01  7.73063154E+00
  34   34   34     F    9   --   9.92343360E+01  9.84952456E+00 -2.47306912E-01  7.72480468E+00
  35   35   35     F    9   --   8.54333171E+01  9.61445269E+00 -9.53115635E-02  7.74601993E+00
  36   36   36     F    9   --   9.85852246E+01  9.70829622E+00 -8.00558436E-02  7.74468967E+00
  37   37   37     F    9   --   9.52708755E+01  9.69637655E+00 -2.01267741E-01  7.74601856E+00
  38   38   38     F    9   --   1.12083978E+02  9.54835845E+00  2.55598695E-01  7.63525053E+00
  39   39   39     F    9   --   9.69781999E+01  9.67549083E+00  8.80902990E-02  7.70879371E+00
  40   40   40     F    9   --   1.20431021E+02  9.59190393E+00  1.54270667E-01  7.63218271E+00
  41   41   41     F    9   --   1.01054609E+02  9.66286146E+00 -2.05603520E-01  7.75279057E+00
  42   42   42     F    9   --   9.61284261E+01  9.77303742E+00  1.99814361E-01  7.74299745E+00
  43   43   43     F    9   --   1.02706595E+02  9.68902558E+00  1.17331957E-02  7.74954826E+00
  44   44   44     F    9   --   1.44389160E+02  9.93229140E+00  1.05403629E-01  7.62384984E+00
  45   45   45     F    9   --   1.00462927E+02  9.73191785E+00  1.06556151E-01  7.73231574E+00
  46   46   46     F    9   --   8.68205174E+01  9.74106723E+00 -3.62224319E-01  7.74347601E+00
  47   47   47     Zr   40  --   6.18311149E+01  3.55795007E+01  2.83639269E-01  9.03494750E+00
  48   48   48     Zr   40  --   6.45416972E+01  3.62633831E+01 -2.55291014E-01  9.04084376E+00
  49   49   49     In   49  --   7.29882647E+01  4.38984711E+01 -4.05938280E-02  1.07291637E+01
  50   50   50     In   49  --   6.96948222E+01  4.54611316E+01 -2.18788164E-01  1.07176801E+01
  51   51   51     In   49  --   7.41497221E+01  4.39846279E+01  3.80991228E-02  1.07397037E+01
  52   52   52     In   49  --   7.55295841E+01  4.54859581E+01 -5.46815117E-02  1.07360725E+01
  53   53   53     In   49  --   7.30086297E+01  4.75940403E+01  3.69390749E-01  1.07200866E+01
  54   54   54     In   49  --   7.58250352E+01  4.40875348E+01  6.74446845E-02  1.07343266E+01
  55   55   55     Ta   73  --   6.05641928E+01  6.72936798E+01  5.34507102E-01  9.73194230E+00
  56   56   56     Ta   73  --   6.06313921E+01  6.32538347E+01 -1.03216028E-02  9.73022196E+00
  57   57   57     Ta   73  --   5.94958624E+01  6.27435985E+01 -6.61312844E-01  9.73539989E+00
  58   58   58     Ta   73  --   6.07543470E+01  6.58068778E+01  1.35342990E-01  9.73006425E+00
  59    --   --    ??   --  --   2.42429336E-01  1.88639373E-04  4.01093014E-02  1.90508511E-04
  60    --   --    ??   --  --   2.11638331E-01  1.18889172E-04 -2.07326599E-02  1.20093884E-04
  61    --   --    ??   --  --   2.66654035E-01  1.53300133E-04 -8.03243668E-03  1.54743787E-04
  62    --   --    ??   --  --   6.95571758E-01  2.78457093E-04 -7.42845507E-03  2.76355890E-04
  63    --   --    ??   --  --   4.83586456E-01  1.55344217E-04 -9.84356598E-03  1.53701656E-04
  64    --   --    ??   --  --   1.24026718E+00  2.78378470E-04  7.51265421E-03  2.74427610E-04
  65    --   --    ??   --  --   5.03441367E-01  7.45710123E-05  3.52066095E-03  7.27125889E-05
------------------------------------------------------------------------------------------------
  Sum                            5.64103684E+03  1.04713884E+03 -1.31398390E-11  4.75999978E+02
```

The error bar is the root of the sum of the squares of the two changes in each element's mean. It covers the settings and the choice between these two functionals, and not the choice of how to divide space.

| Element | First run (e) | Lighter settings (e) | HSE06 (e) | ± |
| --- | --- | --- | --- | --- |
| Zr | +2.907 | +2.912 | +2.962 | 0.050 |
| Ta | +3.211 | +3.208 | +3.268 | 0.060 |
| In | +2.249 | +2.250 | +2.270 | 0.020 |
| F | -0.699 | -0.699 | -0.709 | 0.010 |

Hirshfeld's rule divides space otherwise. It shares the density at each point among the atoms in proportion to their free, neutral densities, and usually gives smaller charges. Here it was applied to the smooth valence density of the first run.

```
* Integrated atomic properties
# Integrable properties 1 to 4
# Id   cp   ncp   Name  Z   mult     Volume            Pop             Lap          electrons
  1    1    1      F    9   --   6.75229392E+01  9.12161794E+00 -2.22710199E+00  7.17436128E+00
  2    2    2      F    9   --   6.70707664E+01  9.12688006E+00 -2.22297622E+00  7.18494382E+00
  3    3    3      F    9   --   6.83699443E+01  9.28452863E+00 -2.03222786E+00  7.22710016E+00
  4    4    4      F    9   --   6.76745914E+01  9.22613777E+00 -2.05211715E+00  7.21735562E+00
  5    5    5      F    9   --   6.66125858E+01  9.21829232E+00 -2.03885178E+00  7.22098074E+00
  6    6    6      F    9   --   6.55844441E+01  9.21961518E+00 -2.13568872E+00  7.18046845E+00
  7    7    7      F    9   --   8.79120924E+01  9.17770461E+00 -1.72765729E+00  7.15267252E+00
  8    8    8      F    9   --   8.55878172E+01  9.21430481E+00 -1.74277811E+00  7.16523655E+00
  9    9    9      F    9   --   8.02060980E+01  9.28098675E+00 -1.70829253E+00  7.16458307E+00
  10   10   10     F    9   --   6.57382017E+01  9.32724326E+00 -2.15900528E+00  7.18632376E+00
  11   11   11     F    9   --   6.49286195E+01  9.18105201E+00 -2.15777122E+00  7.22515083E+00
  12   12   12     F    9   --   6.33485784E+01  9.15256093E+00 -2.21868689E+00  7.20887429E+00
  13   13   13     F    9   --   6.15307199E+01  9.19281997E+00 -2.13156073E+00  7.22869798E+00
  14   14   14     F    9   --   6.04800921E+01  9.18037475E+00 -2.18045863E+00  7.21937251E+00
  15   15   15     F    9   --   8.35679428E+01  9.12913805E+00 -1.70955240E+00  7.16555081E+00
  16   16   16     F    9   --   8.79802600E+01  9.12089585E+00 -1.67921761E+00  7.14356639E+00
  17   17   17     F    9   --   6.12332322E+01  9.13910704E+00 -2.19654614E+00  7.18487838E+00
  18   18   18     F    9   --   5.93411156E+01  9.17039543E+00 -2.22125762E+00  7.20403817E+00
  19   19   19     F    9   --   6.46089781E+01  9.14632728E+00 -2.20892489E+00  7.20321404E+00
  20   20   20     F    9   --   6.61743929E+01  9.15339384E+00 -2.16392609E+00  7.22086194E+00
  21   21   21     F    9   --   8.84413241E+01  9.12883766E+00 -1.69482823E+00  7.16277184E+00
  22   22   22     F    9   --   6.68153454E+01  9.14584032E+00 -2.15166848E+00  7.18026422E+00
  23   23   23     F    9   --   6.62222135E+01  9.18481505E+00 -2.09724823E+00  7.22237482E+00
  24   24   24     F    9   --   6.68713357E+01  9.22945628E+00 -2.12187232E+00  7.20133178E+00
  25   25   25     F    9   --   6.19446599E+01  9.15790688E+00 -2.18052070E+00  7.19163850E+00
  26   26   26     F    9   --   6.94089660E+01  9.38323747E+00 -2.05223118E+00  7.22350663E+00
  27   27   27     F    9   --   7.05580792E+01  9.32627497E+00 -2.00190899E+00  7.24059988E+00
  28   28   28     F    9   --   7.13867111E+01  9.23868149E+00 -2.02747711E+00  7.23062527E+00
  29   29   29     F    9   --   9.31077877E+01  9.12112269E+00 -1.65411094E+00  7.19341369E+00
  30   30   30     F    9   --   8.22942916E+01  9.19158906E+00 -1.71601304E+00  7.18448177E+00
  31   31   31     F    9   --   6.35519876E+01  9.26002253E+00 -2.10325988E+00  7.21019251E+00
  32   32   32     F    9   --   9.08016273E+01  9.17617253E+00 -1.67771610E+00  7.15235563E+00
  33   33   33     F    9   --   6.63384950E+01  9.23234466E+00 -2.18732872E+00  7.18322292E+00
  34   34   34     F    9   --   6.57434781E+01  9.14669926E+00 -2.17907438E+00  7.18197046E+00
  35   35   35     F    9   --   6.05098277E+01  9.17691325E+00 -2.11681455E+00  7.22441314E+00
  36   36   36     F    9   --   6.56752547E+01  9.23135642E+00 -2.14140460E+00  7.21796627E+00
  37   37   37     F    9   --   6.24046516E+01  9.14621895E+00 -2.20650506E+00  7.21252707E+00
  38   38   38     F    9   --   7.90921762E+01  9.14168932E+00 -1.73102962E+00  7.17773102E+00
  39   39   39     F    9   --   6.67317529E+01  9.29776986E+00 -2.04797942E+00  7.19176917E+00
  40   40   40     F    9   --   8.40382496E+01  9.55416006E+00 -1.77633664E+00  7.16651987E+00
  41   41   41     F    9   --   6.51899477E+01  9.28299100E+00 -2.20858780E+00  7.21591038E+00
  42   42   42     F    9   --   6.38238863E+01  9.18051407E+00 -2.18041043E+00  7.20957983E+00
  43   43   43     F    9   --   6.48350457E+01  9.20122842E+00 -2.25438497E+00  7.20438108E+00
  44   44   44     F    9   --   9.89740835E+01  9.15458527E+00 -1.67756853E+00  7.17015160E+00
  45   45   45     F    9   --   6.52270337E+01  9.15168593E+00 -2.20517857E+00  7.18465102E+00
  46   46   46     F    9   --   6.16921572E+01  9.20437771E+00 -2.06382749E+00  7.23058020E+00
  47   47   47     Zr   40  --   1.79819609E+02  3.76370536E+01  9.54208569E+00  1.12816600E+01
  48   48   48     Zr   40  --   2.04478573E+02  3.89612286E+01  9.25845865E+00  1.12297252E+01
  49   49   49     In   49  --   1.81102824E+02  4.66205575E+01  6.31260592E+00  1.23081168E+01
  50   50   50     In   49  --   1.55114530E+02  4.67833992E+01  6.35746250E+00  1.23069385E+01
  51   51   51     In   49  --   1.75942077E+02  4.62752018E+01  6.14997557E+00  1.23031004E+01
  52   52   52     In   49  --   1.93259493E+02  4.74090883E+01  6.18017989E+00  1.22935029E+01
  53   53   53     In   49  --   1.72761920E+02  5.95496822E+01  6.23704639E+00  1.22838883E+01
  54   54   54     In   49  --   1.97147322E+02  4.70990943E+01  6.11184547E+00  1.22889877E+01
  55   55   55     Ta   73  --   2.39061111E+02  6.61951067E+01  9.21341758E+00  1.21486892E+01
  56   56   56     Ta   73  --   2.31210472E+02  7.49027536E+01  9.26415398E+00  1.21566604E+01
  57   57   57     Ta   73  --   2.13716224E+02  6.92750938E+01  9.49936479E+00  1.22025582E+01
  58   58   58     Ta   73  --   2.40268900E+02  6.89732960E+01  9.24328863E+00  1.21530011E+01
------------------------------------------------------------------------------------------------
  Sum                            5.64103684E+03  1.07309142E+03  3.79541731E-10  4.75999991E+02
```

critic2 took 24.1 s, reading the grids included, with 16 threads (Intel(R) Xeon(R) Processor @ 2.80GHz).

| Element | Valence | Mean N | Hirshfeld charge (e) | Bader charge (e) |
| --- | --- | --- | --- | --- |
| Zr | 12 | 11.256 | +0.744 | +2.907 |
| Ta | 13 | 12.165 | +0.835 | +3.211 |
| In | 13 | 12.297 | +0.703 | +2.249 |
| F | 7 | 7.197 | -0.197 | -0.699 |

The nominal charges are oxidation states that were assumed with the composition, and not calculated, so they need not be this structure's. Against them the mean Bader charges are Zr +2.91 for +4 (73%), Ta +3.21 for +5 (64%), In +2.25 for +3 (75%) and F -0.70 for -1 (70%).

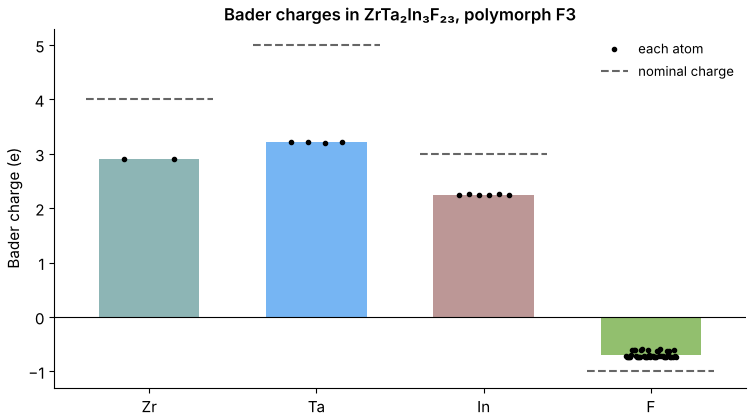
The Bader charge of each atom (dots) and each element's mean (bars), with the assumed nominal charges (dashed).

Neighbours are pairs with no third atom in the sphere that they span, and within 1.2 times either atom's nearest distance, with each distance scaled by the two covalent radii. A contact with under a fifth of the density of the densest one between the same elements is left out, as is one whose line dips twice. Along each pair's straight line the density of all electrons was interpolated, and its least value found. That lies close to the bond critical point of an unbent bond. It is low where closed shells touch, and higher where electrons are shared. Its place divides the distance into two radii.

| Pair | Distance (Å) | In the cell | Least density (e/Å³) | First radius (Å) | Second radius (Å) |
| --- | --- | --- | --- | --- | --- |
| Ta1–F16 | 1.830 | 1 | 1.210 | 0.97 | 0.86 |
| Ta2–F32 | 1.837 | 1 | 1.187 | 0.97 | 0.86 |
| Ta1–F7 | 1.843 | 1 | 1.171 | 0.98 | 0.87 |
| Ta2–F21 | 1.844 | 1 | 1.167 | 0.98 | 0.87 |
| Ta4–F9 | 1.844 | 1 | 1.168 | 0.98 | 0.87 |
| Ta2–F15 | 1.849 | 1 | 1.156 | 0.98 | 0.87 |
| Ta1–F8 | 1.850 | 1 | 1.149 | 0.98 | 0.87 |
| Ta4–F44 | 1.850 | 1 | 1.148 | 0.98 | 0.87 |
| Ta4–F40 | 1.854 | 1 | 1.133 | 0.98 | 0.87 |
| Ta3–F38 | 1.860 | 1 | 1.129 | 0.99 | 0.87 |
| Ta3–F30 | 1.863 | 1 | 1.129 | 0.99 | 0.88 |
| Ta3–F29 | 1.865 | 1 | 1.120 | 0.99 | 0.88 |
| Ta1–F6 | 1.954 | 1 | 0.850 | 1.04 | 0.92 |
| Ta4–F10 | 1.968 | 1 | 0.814 | 1.04 | 0.92 |
| Ta2–F22 | 1.974 | 1 | 0.808 | 1.05 | 0.93 |
| Ta4–F34 | 1.984 | 1 | 0.783 | 1.05 | 0.93 |
| Ta1–F1 | 1.993 | 1 | 0.755 | 1.06 | 0.94 |
| Ta4–F45 | 1.995 | 1 | 0.755 | 1.06 | 0.94 |
| Ta3–F39 | 2.011 | 1 | 0.757 | 1.07 | 0.95 |
| Ta2–F17 | 2.013 | 1 | 0.722 | 1.07 | 0.95 |
| Ta2–F33 | 2.015 | 1 | 0.722 | 1.07 | 0.95 |
| Ta1–F2 | 2.035 | 1 | 0.681 | 1.08 | 0.96 |
| Ta3–F25 | 2.062 | 1 | 0.634 | 1.09 | 0.97 |
| Ta3–F31 | 2.069 | 1 | 0.650 | 1.10 | 0.97 |
| Ta3–F24 | 2.103 | 1 | 0.572 | 1.11 | 0.99 |
| Zr2–F13 | 2.000 | 1 | 0.756 | 1.06 | 0.94 |
| Zr2–F37 | 2.034 | 1 | 0.651 | 1.08 | 0.96 |
| Zr1–F36 | 2.040 | 1 | 0.673 | 1.08 | 0.96 |
| Zr2–F12 | 2.050 | 1 | 0.634 | 1.09 | 0.96 |
| Zr2–F43 | 2.052 | 1 | 0.622 | 1.09 | 0.96 |
| Zr2–F19 | 2.069 | 1 | 0.606 | 1.10 | 0.97 |
| Zr1–F18 | 2.074 | 1 | 0.588 | 1.10 | 0.97 |
| Zr1–F14 | 2.085 | 1 | 0.598 | 1.08 | 1.00 |
| Zr1–F42 | 2.093 | 1 | 0.568 | 1.09 | 1.00 |
| Zr2–F41 | 2.095 | 1 | 0.559 | 1.11 | 0.98 |
| Zr2–F23 | 2.112 | 1 | 0.554 | 1.10 | 1.01 |
| Zr1–F20 | 2.128 | 1 | 0.520 | 1.11 | 1.02 |
| Zr1–F11 | 2.130 | 1 | 0.510 | 1.11 | 1.02 |
| Zr1–F35 | 2.132 | 1 | 0.531 | 1.11 | 1.02 |
| Zr1–F46 | 2.199 | 1 | 0.444 | 1.14 | 1.06 |
| In4–F4 | 2.039 | 1 | 0.600 | 1.06 | 0.98 |
| In1–F5 | 2.041 | 1 | 0.598 | 1.06 | 0.98 |
| In5–F46 | 2.050 | 1 | 0.597 | 1.07 | 0.98 |
| In3–F18 | 2.051 | 1 | 0.577 | 1.07 | 0.98 |
| In4–F26 | 2.054 | 1 | 0.576 | 1.07 | 0.99 |
| In4–F24 | 2.058 | 1 | 0.574 | 1.07 | 0.99 |
| In6–F11 | 2.059 | 1 | 0.568 | 1.07 | 0.99 |
| In5–F42 | 2.062 | 1 | 0.564 | 1.07 | 0.99 |
| In6–F26 | 2.066 | 1 | 0.556 | 1.07 | 0.99 |
| In6–F41 | 2.067 | 1 | 0.554 | 1.07 | 0.99 |
| In3–F4 | 2.068 | 1 | 0.554 | 1.08 | 0.99 |
| In5–F37 | 2.073 | 1 | 0.537 | 1.08 | 1.00 |
| In6–F27 | 2.074 | 1 | 0.547 | 1.08 | 1.00 |
| In3–F3 | 2.075 | 1 | 0.552 | 1.08 | 1.00 |
| In6–F28 | 2.076 | 1 | 0.547 | 1.08 | 1.00 |
| In3–F5 | 2.077 | 1 | 0.542 | 1.08 | 1.00 |
| In4–F28 | 2.078 | 1 | 0.545 | 1.08 | 1.00 |
| In6–F43 | 2.078 | 1 | 0.534 | 1.08 | 1.00 |
| In3–F20 | 2.081 | 1 | 0.544 | 1.08 | 1.00 |
| In3–F19 | 2.084 | 1 | 0.535 | 1.08 | 1.00 |
| In1–F3 | 2.089 | 1 | 0.528 | 1.09 | 1.00 |
| In4–F25 | 2.089 | 1 | 0.524 | 1.09 | 1.00 |
| In2–F23 | 2.095 | 1 | 0.530 | 1.09 | 1.01 |
| In2–F35 | 2.096 | 1 | 0.529 | 1.09 | 1.01 |
| In1–F27 | 2.097 | 1 | 0.513 | 1.09 | 1.01 |
| In1–F2 | 2.108 | 1 | 0.495 | 1.10 | 1.01 |
| In4–F1 | 2.123 | 1 | 0.471 | 1.10 | 1.02 |
| In2–F12 | 2.124 | 1 | 0.480 | 1.10 | 1.02 |
| In2–F17 | 2.154 | 1 | 0.437 | 1.12 | 1.03 |
| In5–F33 | 2.155 | 1 | 0.440 | 1.12 | 1.03 |
| In2–F14 | 2.163 | 1 | 0.445 | 1.12 | 1.04 |
| In5–F45 | 2.169 | 1 | 0.417 | 1.13 | 1.04 |
| In1–F31 | 2.179 | 1 | 0.431 | 1.13 | 1.05 |
| In1–F39 | 2.195 | 1 | 0.410 | 1.14 | 1.05 |
| In5–F36 | 2.200 | 1 | 0.405 | 1.14 | 1.06 |
| In5–F34 | 2.207 | 1 | 0.379 | 1.15 | 1.06 |
| In2–F22 | 2.242 | 1 | 0.347 | 1.17 | 1.08 |
| In2–F10 | 2.262 | 1 | 0.326 | 1.18 | 1.09 |
| In1–F6 | 2.264 | 1 | 0.326 | 1.18 | 1.09 |
| In2–F13 | 2.373 | 1 | 0.261 | 1.21 | 1.16 |

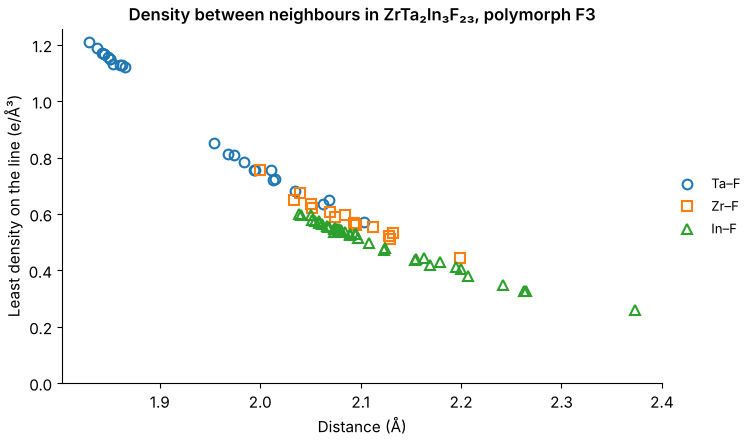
The least electron density on the straight line between each pair of neighbours, against their distance.

This is the density in e/Å³ along the densest contact of each pair of elements, against the share of the way from the first atom to the second.

| Share | Ta–F, 1.83 Å | Zr–F, 2.00 Å | In–F, 2.04 Å |
| --- | --- | --- | --- |
| 0.15 | 128 | 43 | 31 |
| 0.20 | 39.6 | 11.2 | 20 |
| 0.25 | 15.6 | 5.67 | 11.7 |
| 0.30 | 8.05 | 3.78 | 5.87 |
| 0.35 | 4.56 | 2.45 | 2.84 |
| 0.40 | 2.67 | 1.54 | 1.44 |
| 0.45 | 1.69 | 1.01 | 0.832 |
| 0.50 | 1.28 | 0.783 | 0.619 |
| 0.55 | 1.23 | 0.778 | 0.627 |
| 0.60 | 1.49 | 0.979 | 0.814 |
| 0.65 | 2.06 | 1.44 | 1.23 |
| 0.70 | 3.05 | 2.26 | 2 |
| 0.75 | 4.67 | 3.68 | 3.35 |
| 0.80 | 7.11 | 6.02 | 5.62 |
| 0.85 | 10.4 | 9.38 | 8.93 |

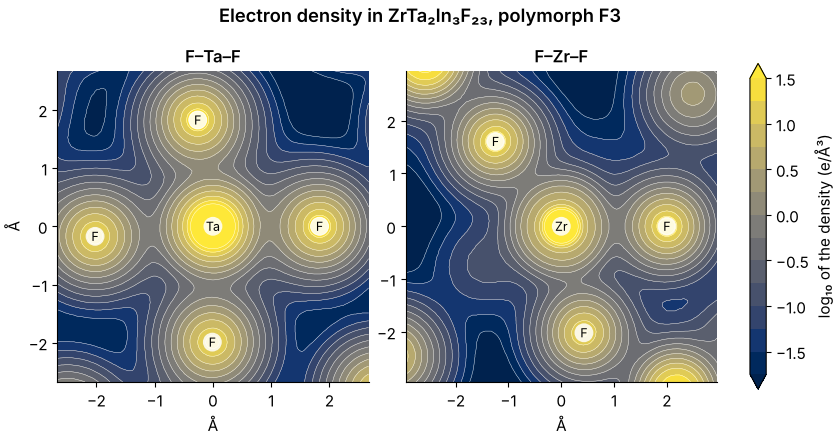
The density of all electrons in planes through F–Ta–F and F–Zr–F, with contours a quarter of a decade apart. Atoms within 0.35 Å of a plane are labelled.

The electron localisation function, ELF, is near 1 where electrons pair, 0.5 in a uniform gas, and near 0 between closed shells. It was found from the smooth valence orbitals on a grid of 32×60×98 points, so it is only qualitative near a nucleus, and means nothing inside the cores. These are its values along the same lines.

| Share | Ta–F | Zr–F | In–F |
| --- | --- | --- | --- |
| 0.25 | 0.85 | 0.85 | 0.04 |
| 0.30 | 0.83 | 0.86 | 0.11 |
| 0.35 | 0.75 | 0.80 | 0.17 |
| 0.40 | 0.56 | 0.61 | 0.18 |
| 0.45 | 0.34 | 0.34 | 0.15 |
| 0.50 | 0.23 | 0.21 | 0.13 |
| 0.55 | 0.31 | 0.26 | 0.21 |
| 0.60 | 0.52 | 0.48 | 0.45 |
| 0.65 | 0.72 | 0.71 | 0.69 |
| 0.70 | 0.79 | 0.81 | 0.80 |
| 0.75 | 0.78 | 0.81 | 0.81 |

| Pair | Mean ELF where the density is least |
| --- | --- |
| Ta–F | 0.22 |
| Zr–F | 0.16 |
| In–F | 0.12 |

Its maxima above 0.6 that lie over 0.45 Å from every nucleus mark bonding pairs, lone pairs, or the closed outer shell of an anion or a cation. One this close to a heavy atom can lie inside its core. In a void with almost no density the function is unreliable. Those over 0.5 Å beyond the nearest atom's covalent radius aren't listed. This is the highest beside each site.

| Nearest site | ELF | Fractional position | Distance (Å) | Next nearest | Its distance (Å) |
| --- | --- | --- | --- | --- | --- |
| Zr2 | 0.90 | 0.812 0.400 0.663 | 0.58 | F12 | 1.78 |
| Zr1 | 0.89 | 0.188 0.833 0.643 | 0.58 | F46 | 1.66 |
| Ta3 | 0.87 | 0.156 0.750 0.112 | 0.47 | F30 | 1.75 |
| Ta1 | 0.87 | 0.688 0.283 0.153 | 0.52 | F16 | 1.61 |
| Ta2 | 0.87 | 0.906 0.667 0.408 | 0.50 | F17 | 1.53 |
| Ta4 | 0.87 | 0.281 0.167 0.408 | 0.48 | F45 | 1.55 |
| F39 | 0.86 | 0.031 0.550 0.112 | 0.57 | F30 | 2.29 |
| F23 | 0.86 | 0.719 0.383 0.531 | 0.56 | F37 | 2.37 |
| F16 | 0.86 | 0.969 0.183 0.224 | 0.53 | F9 | 2.28 |
| F46 | 0.86 | 0.188 0.850 0.520 | 0.54 | In5 | 2.36 |
| F24 | 0.86 | 0.375 0.967 0.051 | 0.54 | In4 | 2.26 |
| F3 | 0.86 | 0.406 0.517 0.837 | 0.56 | In3 | 2.31 |
| F31 | 0.86 | 0.469 0.700 0.980 | 0.58 | F4 | 2.18 |
| F32 | 0.86 | 0.625 0.783 0.276 | 0.55 | F38 | 2.32 |
| F8 | 0.86 | 0.312 0.200 0.153 | 0.54 | F16 | 2.27 |
| F25 | 0.86 | 0.969 0.767 0.000 | 0.54 | In4 | 2.21 |
| F44 | 0.86 | 0.406 0.000 0.316 | 0.54 | Ta4 | 2.39 |
| F5 | 0.86 | 0.875 0.617 0.949 | 0.56 | In3 | 2.21 |
| F7 | 0.86 | 0.656 0.500 0.184 | 0.54 | Ta1 | 2.38 |
| F26 | 0.86 | 0.156 0.983 0.918 | 0.55 | In6 | 2.20 |
| F36 | 0.86 | 0.844 0.950 0.694 | 0.53 | Zr1 | 2.44 |
| F20 | 0.86 | 0.094 0.783 0.806 | 0.55 | In3 | 2.27 |
| F19 | 0.86 | 0.000 0.450 0.776 | 0.57 | Zr2 | 2.35 |
| F4 | 0.86 | 0.562 0.850 0.867 | 0.55 | In3 | 2.28 |
| F15 | 0.86 | 0.219 0.817 0.378 | 0.56 | Ta2 | 2.36 |
| F9 | 0.86 | 0.906 0.250 0.357 | 0.55 | F40 | 2.24 |
| F21 | 0.86 | 0.969 0.483 0.316 | 0.55 | F9 | 2.33 |
| F28 | 0.86 | 0.656 0.133 0.878 | 0.57 | In6 | 2.27 |
| F40 | 0.85 | 0.531 0.367 0.316 | 0.54 | Ta4 | 2.29 |
| F35 | 0.85 | 0.594 0.700 0.602 | 0.57 | F18 | 2.14 |
| F33 | 0.85 | 0.625 0.867 0.449 | 0.53 | Ta2 | 2.25 |
| F29 | 0.85 | 0.031 0.950 0.133 | 0.53 | Ta3 | 2.18 |
| F13 | 0.85 | 0.438 0.500 0.714 | 0.54 | Zr2 | 2.32 |
| F14 | 0.85 | 0.062 0.617 0.673 | 0.57 | F19 | 2.20 |
| F38 | 0.85 | 0.656 0.750 0.112 | 0.56 | Ta3 | 2.17 |
| F42 | 0.85 | 0.469 0.017 0.622 | 0.51 | In5 | 2.14 |
| F2 | 0.85 | 0.625 0.367 0.000 | 0.56 | Ta1 | 2.22 |
| F27 | 0.85 | 0.125 0.350 0.878 | 0.56 | In1 | 2.18 |
| F41 | 0.85 | 0.906 0.167 0.755 | 0.57 | Zr2 | 2.26 |
| F18 | 0.85 | 0.625 0.717 0.704 | 0.56 | F35 | 2.11 |
| F30 | 0.85 | 0.188 0.717 0.235 | 0.53 | Ta3 | 2.11 |
| F45 | 0.85 | 0.188 0.083 0.500 | 0.53 | Ta4 | 2.17 |
| F17 | 0.85 | 0.938 0.600 0.510 | 0.57 | Ta2 | 2.22 |
| F11 | 0.85 | 0.406 0.950 0.765 | 0.55 | F18 | 2.20 |
| F22 | 0.85 | 0.469 0.600 0.418 | 0.55 | Ta2 | 2.25 |
| F12 | 0.85 | 0.188 0.333 0.602 | 0.56 | In2 | 2.23 |
| F6 | 0.85 | 0.062 0.283 0.041 | 0.57 | Ta1 | 2.17 |
| F34 | 0.85 | 0.688 0.167 0.459 | 0.56 | Ta4 | 2.25 |
| F43 | 0.85 | 0.406 0.283 0.735 | 0.57 | In6 | 2.13 |
| F1 | 0.85 | 0.875 0.117 0.051 | 0.56 | Ta1 | 2.11 |
| F37 | 0.85 | 0.750 0.200 0.582 | 0.53 | In5 | 2.12 |
| F10 | 0.85 | 0.219 0.350 0.490 | 0.55 | F12 | 2.15 |

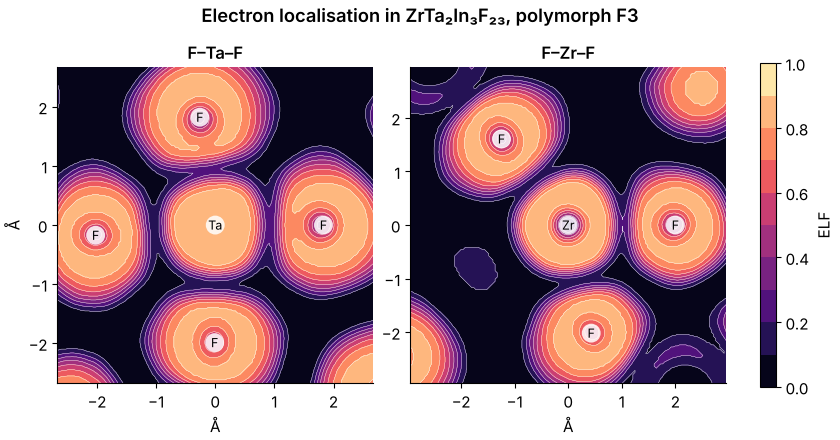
The electron localisation function of the valence electrons in planes through F–Ta–F and F–Zr–F. Atoms within 0.35 Å of a plane are labelled, and values inside their cores mean nothing. Any specks or ragged edges where the density is low are numerical noise.

VASP averages an electron's electrostatic energy in the smooth density over a small sphere round each nucleus. Between atoms of one element, a lower energy tends to bind the core electrons more tightly. It isn't a core level, which also feels exchange and correlation, and the true shape of the atom's own shells inside its sphere. So calculated core levels can split by more or less. These are VASP's values in eV, with the atoms in order of atomic number.

```
 average (electrostatic) potential at core
       1-121.7253       2-121.6636       3-120.5582       4-120.7068       5-120.8089
       6-121.5652       7-121.4061       8-121.3181       9-121.0990      10-121.2539
      11-120.3353      12-120.9116      13-120.3027      14-120.4494      15-120.9719
      16-121.4875      17-121.2157      18-120.7024      19-120.9633      20-120.5031
      21-121.0381      22-121.3004      23-120.6455      24-120.9045      25-121.1401
      26-120.7706      27-120.4736      28-120.6953      29-120.4641      30-120.4060
      31-120.7509      32-121.0586      33-121.2956      34-121.4324      35-120.3504
      36-120.4509      37-120.8547      38-120.6949      39-121.0213      40-121.1444
      41-120.6986      42-120.7923      43-120.9581      44-121.0064      45-121.3412
      46-120.2311      47-113.3000      48-113.3895      49 -82.2095      50 -82.1667
      51 -81.8057      52 -82.0834      53 -82.1629      54 -81.7911      55-101.1043
      56-100.8055      57-100.6071      58-100.8644
```

| Site | Energy at the core (eV) | Below the element's mean (eV) | Madelung potential of the Bader charges (V) | Of the nominal charges (V) |
| --- | --- | --- | --- | --- |
| Zr1 | -113.300 | -0.04 | -26.25 | -35.76 |
| Zr2 | -113.389 | +0.04 | -26.20 | -35.66 |
| Ta1 | -101.104 | +0.26 | -28.85 | -44.88 |
| Ta2 | -100.805 | -0.04 | -29.23 | -45.46 |
| Ta3 | -100.607 | -0.24 | -29.39 | -45.32 |
| Ta4 | -100.864 | +0.02 | -29.22 | -45.23 |
| In1 | -82.210 | +0.17 | -20.83 | -27.64 |
| In2 | -82.167 | +0.13 | -20.80 | -27.63 |
| In3 | -81.806 | -0.23 | -21.27 | -28.39 |
| In4 | -82.083 | +0.05 | -21.13 | -28.15 |
| In5 | -82.163 | +0.13 | -21.06 | -28.01 |
| In6 | -81.791 | -0.25 | -21.67 | -28.78 |
| F1 | -121.725 | +0.82 | +10.71 | +15.57 |
| F2 | -121.664 | +0.75 | +11.13 | +16.20 |
| F3 | -120.558 | -0.35 | +9.22 | +12.59 |
| F4 | -120.707 | -0.20 | +9.33 | +12.79 |
| F5 | -120.809 | -0.10 | +9.54 | +13.07 |
| F6 | -121.565 | +0.66 | +10.34 | +15.37 |
| F7 | -121.406 | +0.50 | +8.08 | +12.73 |
| F8 | -121.318 | +0.41 | +8.29 | +12.90 |
| F9 | -121.099 | +0.19 | +7.67 | +12.04 |
| F10 | -121.254 | +0.34 | +10.12 | +14.99 |
| F11 | -120.335 | -0.57 | +9.24 | +12.71 |
| F12 | -120.912 | 0.00 | +10.12 | +14.04 |
| F13 | -120.303 | -0.61 | +9.76 | +13.59 |
| F14 | -120.449 | -0.46 | +10.06 | +13.84 |
| F15 | -120.972 | +0.06 | +7.75 | +12.21 |
| F16 | -121.487 | +0.58 | +7.42 | +11.62 |
| F17 | -121.216 | +0.31 | +10.51 | +15.32 |
| F18 | -120.702 | -0.21 | +9.86 | +13.66 |
| F19 | -120.963 | +0.05 | +10.11 | +14.02 |
| F20 | -120.503 | -0.41 | +9.60 | +13.21 |
| F21 | -121.038 | +0.13 | +7.51 | +11.74 |
| F22 | -121.300 | +0.39 | +10.08 | +14.75 |
| F23 | -120.645 | -0.26 | +9.78 | +13.57 |
| F24 | -120.904 | -0.01 | +9.92 | +14.39 |
| F25 | -121.140 | +0.23 | +10.35 | +15.16 |
| F26 | -120.771 | -0.14 | +9.37 | +12.81 |
| F27 | -120.474 | -0.44 | +9.03 | +12.27 |
| F28 | -120.695 | -0.21 | +9.29 | +12.65 |
| F29 | -120.464 | -0.45 | +7.21 | +11.39 |
| F30 | -120.406 | -0.50 | +7.26 | +11.10 |
| F31 | -120.751 | -0.16 | +10.21 | +15.07 |
| F32 | -121.059 | +0.15 | +7.09 | +11.09 |
| F33 | -121.296 | +0.39 | +10.40 | +15.01 |
| F34 | -121.432 | +0.52 | +10.30 | +15.15 |
| F35 | -120.350 | -0.56 | +9.83 | +13.60 |
| F36 | -120.451 | -0.46 | +9.57 | +13.28 |
| F37 | -120.855 | -0.06 | +9.89 | +13.75 |
| F38 | -120.695 | -0.22 | +7.71 | +12.24 |
| F39 | -121.021 | +0.11 | +9.79 | +14.45 |
| F40 | -121.144 | +0.23 | +7.95 | +12.14 |
| F41 | -120.699 | -0.21 | +9.71 | +13.42 |
| F42 | -120.792 | -0.12 | +9.85 | +13.62 |
| F43 | -120.958 | +0.05 | +10.05 | +13.93 |
| F44 | -121.006 | +0.10 | +7.54 | +11.70 |
| F45 | -121.341 | +0.43 | +10.53 | +15.40 |
| F46 | -120.231 | -0.68 | +9.69 | +13.34 |

The Madelung potentials are Ewald sums over point charges at the other nuclei. A higher one binds electrons more tightly, but it leaves out the atom's own charge and the shapes of its neighbours, so it need not follow small shifts. Their energy, E = ½ Σ qV, is -9.60 eV per atom with the Bader charges and -19.96 with the nominal ones.

## Thermal expansion and heat capacity of polymorph F3

The phonons here are calculated in the learned interatomic potential that was used for the structure search.

A harmonic crystal doesn't expand. A real one does because its frequencies change with strain, so that straining it can lower the phonons' free energy at the cost of some elastic energy. Two routes are taken. The first expands to first order about the static structure, which gives every direction. The second finds the least of the free energy over several volumes, which also gives the bulk modulus against temperature, but it keeps the static shape of the cell at each volume. Neither includes the change of frequency that the phonons' own amplitudes bring.

Polymorph F3's values are those of ordering F3-1 (P1, 58 atoms) alone. It stands for 100% of the weight at 300 K, which is its own and that of any other orderings that weren't calculated and are assigned to it. It is periodic, so disorder among the sites isn't included.

### Polymorph F3

The ordering (P1, 58 atoms) was taken from DFT and relaxed again in the learned potential, since phonons need a structure at rest in the forces that are used. Its volume went from 14.412 to 14.693 Å³ per atom, a change of 1.9%, and the furthest that an atom moved within the cell was 0.218 Å. The conventional cell is then a = 5.348, b = 9.751 and c = 16.421 Å, with α = 87.8°, β = 86.1° and γ = 86.5°.

The force constants come from moving each of the 58 atoms of the primitive cell by ±0.02 Å along three axes, in a supercell of 2726 atoms whose shortest repeat is 36.4 Å. On a mesh of 12×6×4 wave vectors, which avoids Γ, the frequencies reach 23.17 THz and average 8.84 THz. As interpolated, the lowest is imaginary, at 0.64i THz, and the 0.09% of the modes that are imaginary or under 0.1 THz are left out of every sum.

The softest interpolated modes were calculated again in supercells that hold their wave vectors, which are given in the conventional cell's reciprocal axes.

| q | Atoms in the supercell | Lowest mode as interpolated (THz) | Calculated directly (THz) |
| --- | --- | --- | --- |
| (−1/9, 1/9, 1/3) | 522 | 0.70i | 0.50 |
| (0, 0, 1/2) | 116 | 0.57i | 0.11 |
| (1/8, −1/8, −3/8) | 464 | 0.63i | 0.53 |

The mesh's modes are spread as follows, per atom of the crystal. Each mode is divided among the elements by their shares of its kinetic energy.

| Frequency (THz) | All | F | Zr | In | Ta |
| --- | --- | --- | --- | --- | --- |
| 0.00 to 0.77 | 0.0138 | 0.0056 | 0.0008 | 0.0033 | 0.0040 |
| 0.77 to 1.55 | 0.1413 | 0.0724 | 0.0035 | 0.0198 | 0.0456 |
| 1.55 to 2.32 | 0.1827 | 0.1149 | 0.0056 | 0.0253 | 0.0369 |
| 2.32 to 3.09 | 0.1779 | 0.1235 | 0.0084 | 0.0281 | 0.0179 |
| 3.09 to 3.86 | 0.1687 | 0.1255 | 0.0061 | 0.0259 | 0.0112 |
| 3.86 to 4.64 | 0.1741 | 0.1263 | 0.0043 | 0.0348 | 0.0087 |
| 4.64 to 5.41 | 0.1989 | 0.1476 | 0.0058 | 0.0385 | 0.0070 |
| 5.41 to 6.18 | 0.1750 | 0.1364 | 0.0057 | 0.0275 | 0.0055 |
| 6.18 to 6.95 | 0.1715 | 0.1335 | 0.0061 | 0.0172 | 0.0147 |
| 6.95 to 7.73 | 0.1624 | 0.1274 | 0.0051 | 0.0170 | 0.0128 |
| 7.73 to 8.50 | 0.1870 | 0.1568 | 0.0067 | 0.0175 | 0.0059 |
| 8.50 to 9.27 | 0.1746 | 0.1465 | 0.0076 | 0.0157 | 0.0048 |
| 9.27 to 10.04 | 0.1003 | 0.0799 | 0.0079 | 0.0105 | 0.0020 |
| 10.04 to 10.82 | 0.0659 | 0.0509 | 0.0077 | 0.0063 | 0.0010 |
| 10.82 to 11.59 | 0.0414 | 0.0352 | 0.0026 | 0.0030 | 0.0006 |
| 11.59 to 12.36 | 0.0344 | 0.0305 | 0.0026 | 0.0012 | 0.0001 |
| 12.36 to 13.13 | 0.0518 | 0.0477 | 0.0021 | 0.0015 | 0.0006 |
| 13.13 to 13.91 | 0.0735 | 0.0693 | 0.0017 | 0.0019 | 0.0007 |
| 13.91 to 14.68 | 0.0937 | 0.0873 | 0.0029 | 0.0026 | 0.0011 |
| 14.68 to 15.45 | 0.1015 | 0.0946 | 0.0029 | 0.0028 | 0.0012 |
| 15.45 to 16.22 | 0.0824 | 0.0754 | 0.0026 | 0.0029 | 0.0014 |
| 16.22 to 17.00 | 0.0629 | 0.0570 | 0.0012 | 0.0019 | 0.0027 |
| 17.00 to 17.77 | 0.0162 | 0.0146 | 0.0002 | 0.0006 | 0.0008 |
| 17.77 to 18.54 | 0.0314 | 0.0294 | 0.0006 | 0.0008 | 0.0006 |
| 18.54 to 19.31 | 0.0679 | 0.0631 | 0.0017 | 0.0018 | 0.0013 |
| 19.31 to 20.09 | 0.0588 | 0.0549 | 0.0007 | 0.0009 | 0.0023 |
| 20.09 to 20.86 | 0.0368 | 0.0331 | 0.0001 | 0.0001 | 0.0035 |
| 20.86 to 21.63 | 0.0437 | 0.0393 | 0.0000 | 0.0001 | 0.0043 |
| 21.63 to 22.40 | 0.0554 | 0.0504 | 0.0000 | 0.0001 | 0.0049 |
| 22.40 to 23.18 | 0.0517 | 0.0495 | 0.0000 | 0.0001 | 0.0022 |

#### Heat capacity and entropy

With x = hν/kT, a mode adds k·x²eˣ/(eˣ − 1)² to the heat capacity, k[x/(eˣ − 1) − ln(1 − e⁻ˣ)] to the entropy, and hν/2 + kT ln(1 − e⁻ˣ) to the free energy. These are averaged over the mesh, and given per atom. The mean square frequency is 113.32 THz², which corresponds to a Debye temperature of (h/k)·√(5⟨ν²⟩/3) = 660 K.

| T (K) | Free energy (meV) | Energy (meV) | Entropy (k) | Cv (k) | Cv (J/(g K)) |
| --- | --- | --- | --- | --- | --- |
| 0 | 54.81 | 54.81 | 0.0000 | 0.0000 | 0.0000 |
| 30 | 54.70 | 55.07 | 0.1422 | 0.2852 | 0.0557 |
| 40 | 54.54 | 55.38 | 0.2450 | 0.4375 | 0.0854 |
| 50 | 54.28 | 55.82 | 0.3591 | 0.5910 | 0.1154 |
| 75 | 53.17 | 57.50 | 0.6691 | 0.9558 | 0.1867 |
| 100 | 51.39 | 59.90 | 0.9883 | 1.2688 | 0.2478 |
| 125 | 48.92 | 62.93 | 1.3002 | 1.5282 | 0.2985 |
| 150 | 45.80 | 66.46 | 1.5984 | 1.7429 | 0.3404 |
| 200 | 37.70 | 74.71 | 2.1475 | 2.0702 | 0.4043 |
| 250 | 27.38 | 84.15 | 2.6355 | 2.2982 | 0.4489 |
| 300 | 15.07 | 94.42 | 3.0695 | 2.4584 | 0.4802 |
| 350 | 0.99 | 105.27 | 3.4575 | 2.5729 | 0.5025 |
| 400 | −14.67 | 116.55 | 3.8068 | 2.6563 | 0.5188 |
| 450 | −31.76 | 128.13 | 4.1234 | 2.7184 | 0.5309 |
| 500 | −50.16 | 139.95 | 4.4124 | 2.7655 | 0.5401 |
| 600 | −90.44 | 164.09 | 4.9229 | 2.8307 | 0.5529 |
| 700 | −134.80 | 188.67 | 5.3626 | 2.8723 | 0.5610 |
| 800 | −182.71 | 213.55 | 5.7480 | 2.9002 | 0.5664 |
| 900 | −233.75 | 238.63 | 6.0908 | 2.9198 | 0.5703 |
| 1000 | −287.59 | 263.86 | 6.3992 | 2.9341 | 0.5731 |

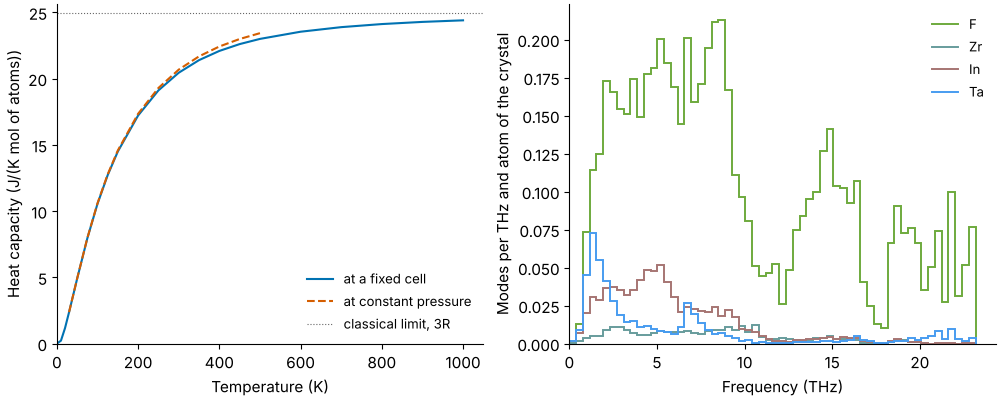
The lattice's heat capacity in F3 (left), and the density of the phonons from which it comes, divided among the elements by their shares of each mode's kinetic energy (right). The curve at constant pressure ends before the strain from warming passes 1.7% in the mean or 3% in one direction.

#### Stiffness

The cell was strained by ±0.6% in each of the six Voigt directions, with shears as engineering strains, and its atoms were relaxed each time. x, y and z are the Cartesian axes in which the conventional cell's unit vectors are a = (1.000, 0.000, 0.000), b = (0.062, 0.998, 0.001), c = (0.069, 0.034, 0.997). Stresses are in GPa, and positive in tension.

| Strain | xx | yy | zz | yz | xz | xy | Energy (meV/atom) | Largest shift (Å) |
| --- | --- | --- | --- | --- | --- | --- | --- | --- |
| +xx | 0.189 | 0.042 | 0.046 | −0.018 | −0.018 | 0.015 | 0.053 | 0.065 |
| −xx | −0.199 | −0.042 | −0.049 | 0.020 | 0.021 | −0.014 | 0.054 | 0.057 |
| +yy | 0.043 | 0.379 | 0.085 | 0.018 | 0.011 | 0.000 | 0.107 | 0.028 |
| −yy | −0.042 | −0.381 | −0.092 | −0.018 | −0.011 | 0.000 | 0.107 | 0.029 |
| +zz | 0.044 | 0.082 | 0.200 | 0.012 | −0.004 | 0.006 | 0.059 | 0.044 |
| −zz | −0.052 | −0.094 | −0.228 | −0.014 | 0.006 | −0.008 | 0.062 | 0.044 |
| +yz | −0.020 | 0.019 | 0.014 | 0.023 | 0.017 | −0.011 | 0.009 | 0.039 |
| −yz | 0.019 | −0.017 | −0.013 | −0.022 | −0.014 | 0.010 | 0.009 | 0.039 |
| +xz | −0.019 | 0.010 | −0.006 | 0.015 | 0.035 | −0.013 | 0.012 | 0.057 |
| −xz | 0.020 | −0.011 | 0.004 | −0.018 | −0.024 | 0.008 | 0.010 | 0.059 |
| +xy | 0.016 | 0.000 | 0.007 | −0.011 | −0.009 | 0.098 | 0.030 | 0.029 |
| −xy | −0.013 | 0.000 | −0.006 | 0.011 | 0.013 | −0.099 | 0.030 | 0.027 |

Each column of the stiffness is the difference between two such stresses over 0.012. So C₁₁ = (0.189 − (−0.199))/0.012 = 32.4 GPa. Making the matrix symmetric and giving it the relaxed structure's symmetry changes no entry by more than 0.1 GPa.

| C (GPa) | xx | yy | zz | yz | xz | xy |
| --- | --- | --- | --- | --- | --- | --- |
| xx | 32.4 | 7.0 | 8.0 | −3.2 | −3.2 | 2.4 |
| yy | 7.0 | 63.3 | 14.7 | 3.0 | 1.8 | 0.0 |
| zz | 8.0 | 14.7 | 35.7 | 2.2 | −0.8 | 1.1 |
| yz | −3.2 | 3.0 | 2.2 | 3.7 | 2.7 | −1.8 |
| xz | −3.2 | 1.8 | −0.8 | 2.7 | 4.9 | −1.8 |
| xy | 2.4 | 0.0 | 1.1 | −1.8 | −1.8 | 16.5 |

Its least eigenvalue is 1.4 GPa, so it resists every strain. Its inverse is the compliance S, and one over the sum of S's upper left nine entries is the static bulk modulus under even pressure, 18.5 GPa.

#### Grüneisen parameters

The force constants were calculated again in each of the twelve strained cells. A mode with eigenvector e and angular frequency ω then has γᵢ = −⟨e|∂D/∂εᵢ|e⟩/(2ω²) = −∂ln ω/∂εᵢ, where D is the dynamical matrix, and its volume parameter is the mean of γ along x, y and z. The optical modes at Γ are these. Modes within 0.005 THz share their mean. No separate long-range electric term is added to the phonons, so the splitting of longitudinal from transverse optical modes is missing at Γ and rough near it.

| Mode | THz | Mostly | γ xx | γ yy | γ zz | γ volume |
| --- | --- | --- | --- | --- | --- | --- |
| 4 | 0.77 | F 78% | 3.86 | 0.71 | 0.22 | 1.60 |
| 5 | 1.01 | F 44% | 0.83 | −0.71 | 0.49 | 0.20 |
| 6 | 1.13 | Ta 44% | 0.46 | 0.53 | 1.48 | 0.82 |
| 7 | 1.16 | F 56% | 2.26 | 0.88 | 1.46 | 1.53 |
| 8 | 1.21 | F 47% | 0.38 | −0.19 | 0.52 | 0.24 |
| 9 | 1.37 | F 52% | 1.62 | 1.87 | 1.77 | 1.75 |
| 10 | 1.41 | F 48% | −0.40 | 0.31 | 1.09 | 0.33 |
| 11 | 1.54 | F 58% | 1.59 | 1.05 | 3.29 | 1.98 |
| 12 | 1.66 | F 72% | 2.10 | 0.24 | 0.68 | 1.01 |
| 13 | 1.69 | F 67% | 5.30 | 1.27 | 2.21 | 2.93 |
| 14 | 1.75 | F 80% | 5.77 | 0.34 | 1.82 | 2.64 |
| 15 | 1.85 | F 56% | 1.43 | 0.72 | 2.97 | 1.71 |
| 16 | 1.89 | F 72% | 3.75 | 0.66 | 2.25 | 2.22 |
| 17 | 1.94 | F 69% | 3.14 | 1.33 | 2.44 | 2.30 |
| 18 | 2.07 | F 70% | 1.68 | 0.69 | 2.23 | 1.53 |
| 19 | 2.15 | F 66% | 1.59 | 0.59 | 0.72 | 0.97 |
| 20 | 2.19 | F 82% | 2.54 | 1.51 | 1.23 | 1.76 |
| 21 | 2.22 | F 67% | 1.70 | 2.38 | 2.35 | 2.15 |
| 22 | 2.29 | F 73% | 1.25 | 0.70 | 0.95 | 0.97 |
| 23 | 2.37 | F 65% | 0.32 | 1.23 | 1.97 | 1.17 |
| 24 | 2.43 | F 68% | −0.29 | 0.22 | 1.79 | 0.58 |
| 25 | 2.51 | F 66% | 0.53 | 1.54 | 2.19 | 1.42 |
| 26 | 2.53 | F 76% | −0.37 | 0.28 | 1.30 | 0.40 |
| 27 | 2.59 | F 64% | 1.62 | 1.29 | 2.02 | 1.64 |
| 28 | 2.80 | F 75% | 0.18 | −0.45 | 0.85 | 0.20 |
| 29 | 2.84 | F 67% | 0.64 | 0.31 | 0.65 | 0.53 |
| 30 | 2.94 | F 77% | 0.03 | 0.18 | 0.47 | 0.23 |
| 31 | 3.01 | F 78% | 0.72 | 0.35 | 1.26 | 0.78 |
| 32 | 3.11 | F 75% | −0.48 | 1.56 | 0.62 | 0.57 |
| 33 | 3.27 | F 80% | 0.99 | 0.22 | 0.96 | 0.72 |
| 34 | 3.31 | F 71% | 0.02 | −0.23 | 1.06 | 0.28 |
| 35 | 3.36 | F 77% | 0.11 | 1.20 | 0.68 | 0.66 |
| 36 | 3.44 | F 75% | 1.60 | 0.95 | 1.33 | 1.29 |
| 37 | 3.56 | F 72% | 0.86 | 0.44 | 0.97 | 0.76 |
| 38 | 3.67 | F 76% | 0.89 | 0.37 | 1.03 | 0.76 |
| 39 | 3.69 | F 70% | 1.47 | 0.56 | 1.19 | 1.07 |
| 40 | 3.79 | F 80% | 0.80 | 1.15 | 0.62 | 0.86 |
| 41 | 3.88 | F 71% | 0.02 | 0.90 | 0.76 | 0.56 |
| 42 | 3.97 | F 71% | 1.19 | 1.02 | 1.72 | 1.31 |
| 43 | 4.03 | F 84% | 0.65 | 0.70 | 0.82 | 0.73 |
| 44 | 4.08 | F 75% | −0.15 | 0.40 | 0.75 | 0.33 |
| 45 | 4.19 | F 82% | −0.54 | 0.50 | 0.34 | 0.10 |
| 46 | 4.30 | F 74% | 0.88 | 0.96 | 0.88 | 0.91 |
| 47 | 4.41 | F 81% | 0.27 | 1.24 | 0.76 | 0.76 |
| 48 | 4.43 | F 77% | −0.43 | 0.09 | 0.36 | 0.01 |
| 49 | 4.52 | F 76% | 0.46 | 0.37 | 0.77 | 0.53 |
| 50 | 4.56 | F 68% | 0.24 | 0.18 | 0.31 | 0.25 |
| 51 | 4.67 | F 73% | 0.17 | 0.16 | 0.03 | 0.12 |
| 52 | 4.75 | F 67% | 0.42 | 0.38 | 0.13 | 0.31 |
| 53 | 4.83 | F 72% | 0.47 | 0.86 | 0.72 | 0.68 |
| 54 | 4.99 | F 72% | 0.85 | 0.05 | 0.21 | 0.37 |
| 55 | 5.02 | F 75% | 1.06 | 0.86 | 0.58 | 0.83 |
| 56 | 5.05 | F 69% | 0.77 | 0.42 | 0.24 | 0.48 |
| 57 | 5.13 | F 78% | 0.67 | 0.28 | 0.41 | 0.45 |
| 58 | 5.20 | F 72% | 0.31 | 0.27 | 0.27 | 0.28 |
| 59 | 5.27 | F 65% | 1.04 | 0.58 | 0.28 | 0.63 |
| 60 | 5.30 | F 78% | 0.26 | 0.14 | 0.67 | 0.36 |
| 61 | 5.33 | F 79% | 0.47 | 0.39 | 0.24 | 0.37 |
| 62 | 5.46 | F 70% | 0.09 | −0.05 | −0.02 | 0.01 |
| 63 | 5.51 | F 73% | 0.55 | 0.30 | 0.39 | 0.41 |
| 64 | 5.58 | F 79% | 0.35 | 0.08 | 0.37 | 0.27 |
| 65 | 5.66 | F 65% | −0.03 | 0.08 | 0.30 | 0.12 |
| 66 | 5.72 | F 68% | 0.59 | 0.53 | 0.35 | 0.49 |
| 67 | 5.77 | F 81% | 0.59 | 0.46 | 0.28 | 0.45 |
| 68 | 5.81 | F 81% | 0.50 | 0.70 | 0.46 | 0.56 |
| 69 | 5.91 | F 82% | 0.38 | 0.26 | 0.46 | 0.37 |
| 70 | 5.97 | F 77% | 0.69 | 0.15 | 0.05 | 0.29 |
| 71 | 6.13 | F 77% | 0.44 | 0.57 | 0.32 | 0.45 |
| 72 | 6.22 | F 74% | 0.51 | 0.52 | 0.33 | 0.46 |
| 73 | 6.27 | F 72% | 0.73 | 0.37 | 0.16 | 0.42 |
| 74 | 6.34 | F 75% | 0.62 | 0.36 | 0.27 | 0.42 |
| 75 | 6.38 | F 73% | 0.18 | 0.02 | 0.01 | 0.07 |
| 76 | 6.47 | F 79% | 0.31 | 0.28 | 0.28 | 0.29 |
| 77 | 6.55 | F 80% | 1.08 | 0.59 | 0.29 | 0.66 |
| 78 | 6.69 | F 88% | 0.62 | 0.76 | 0.70 | 0.69 |
| 79 | 6.73 | F 75% | 0.49 | 0.01 | 0.15 | 0.22 |
| 80 | 6.77 | F 78% | 0.43 | −0.07 | 0.24 | 0.20 |
| 81 | 6.85 | F 75% | 0.97 | 0.64 | 0.50 | 0.71 |
| 82 | 6.93 | F 71% | 0.62 | 0.36 | 0.09 | 0.36 |
| 83 | 7.00 | F 66% | 0.74 | 1.27 | 0.36 | 0.79 |
| 84 | 7.08 | F 63% | 0.81 | 0.35 | 0.22 | 0.46 |
| 85 | 7.19 | F 71% | 0.70 | 0.18 | 0.29 | 0.39 |
| 86 | 7.27 | F 79% | 0.09 | 0.19 | 0.50 | 0.26 |
| 87 | 7.35 | F 70% | 0.71 | 0.54 | 0.26 | 0.50 |
| 88 | 7.39 | F 85% | 0.48 | 0.26 | 0.39 | 0.37 |
| 89 | 7.50 | F 80% | 0.71 | 0.33 | 0.22 | 0.42 |
| 90 | 7.61 | F 72% | 0.80 | 0.22 | 0.28 | 0.43 |
| 91 | 7.69 | F 85% | 0.53 | 0.30 | 0.23 | 0.35 |
| 92 | 7.77 | F 83% | 0.47 | 0.61 | 0.45 | 0.51 |
| 93 | 7.91 | F 83% | 0.51 | 0.43 | 0.19 | 0.38 |
| 94 | 7.95 | F 86% | 0.54 | 0.49 | 0.56 | 0.53 |
| 95 | 8.03 | F 79% | 0.60 | 0.57 | 0.56 | 0.58 |
| 96 | 8.07 | F 80% | 0.70 | 0.47 | 0.30 | 0.49 |
| 97 | 8.17 | F 74% | 0.69 | 0.76 | 0.49 | 0.65 |
| 98 | 8.23 | F 90% | 0.38 | 0.50 | 0.44 | 0.44 |
| 99 | 8.32 | F 83% | 0.60 | 0.42 | 0.42 | 0.48 |
| 100 | 8.38 | F 73% | 0.70 | 0.63 | 0.39 | 0.57 |
| 101 | 8.48 | F 81% | 0.77 | 0.61 | 0.38 | 0.59 |
| 102 | 8.52 | F 90% | 0.52 | 0.39 | 0.28 | 0.40 |
| 103 | 8.61 | F 86% | 0.42 | 0.60 | 0.42 | 0.48 |
| 104 | 8.65 | F 89% | 0.84 | 0.36 | 0.39 | 0.53 |
| 105 | 8.69 | F 88% | 0.87 | 0.41 | 0.42 | 0.57 |
| 106 | 8.76 | F 82% | 0.82 | 0.62 | 0.44 | 0.62 |
| 107 | 8.79 | F 81% | 0.84 | 0.56 | 0.40 | 0.60 |
| 108 | 8.87 | F 89% | 0.70 | 0.71 | 0.39 | 0.60 |
| 109 | 8.93 | F 88% | 0.88 | 0.69 | 0.32 | 0.63 |
| 110 | 9.01 | F 82% | 0.44 | 0.70 | 0.25 | 0.46 |
| 111 | 9.11 | F 84% | 0.30 | 0.82 | 0.46 | 0.53 |
| 112 | 9.23 | F 84% | 0.50 | 0.32 | 0.41 | 0.41 |
| 113 | 9.26 | F 78% | 0.33 | 0.43 | 0.39 | 0.38 |
| 114 | 9.37 | F 80% | 0.55 | 0.64 | 0.38 | 0.52 |
| 115 | 9.48 | F 80% | 0.10 | 0.54 | 0.28 | 0.31 |
| 116 | 9.58 | F 79% | 0.55 | 0.64 | 0.36 | 0.52 |
| 117 | 9.74 | F 95% | 0.53 | 0.49 | 0.64 | 0.55 |
| 118 | 9.93 | F 77% | 0.41 | −0.21 | 0.31 | 0.17 |
| 119 | 10.09 | F 80% | 0.78 | 0.45 | 0.24 | 0.49 |
| 120 | 10.23 | F 85% | 0.43 | 0.54 | 0.54 | 0.50 |
| 121 | 10.46 | F 79% | 0.70 | 0.58 | 0.50 | 0.59 |
| 122 | 10.71 | F 68% | 0.24 | 0.13 | 0.53 | 0.30 |
| 123 | 11.11 | F 81% | 0.23 | 0.35 | 0.35 | 0.31 |
| 124 | 11.24 | F 93% | −0.12 | 0.43 | 0.39 | 0.23 |
| 125 | 11.79 | F 93% | 0.05 | 0.29 | 0.39 | 0.24 |
| 126 | 11.90 | F 90% | 0.19 | 0.31 | 0.40 | 0.30 |
| 127 | 12.64 | F 93% | 0.08 | 0.70 | 0.40 | 0.39 |
| 128 | 12.88 | F 95% | 0.20 | 0.52 | 0.28 | 0.33 |
| 129 | 12.96 | F 93% | 0.06 | 0.44 | 0.31 | 0.27 |
| 130 | 13.27 | F 94% | 0.18 | 0.53 | 0.43 | 0.38 |
| 131 | 13.41 | F 92% | 0.18 | 0.47 | 0.17 | 0.27 |
| 132 | 13.52 | F 97% | 0.12 | 0.34 | 0.29 | 0.25 |
| 133 | 13.61 | F 95% | 0.15 | 0.22 | 0.34 | 0.24 |
| 134 | 13.83 | F 92% | 0.39 | 0.75 | 0.31 | 0.48 |
| 135 | 13.92 | F 93% | 0.26 | 0.50 | 0.40 | 0.39 |
| 136 | 14.18 | F 93% | −0.17 | 0.24 | 0.16 | 0.08 |
| 137 | 14.37 | F 93% | 0.05 | 0.42 | 0.23 | 0.23 |
| 138 | 14.45 | F 94% | 0.23 | 0.51 | 0.28 | 0.34 |
| 139 | 14.48 | F 94% | 0.25 | 0.40 | 0.18 | 0.28 |
| 140 | 14.63 | F 91% | 0.28 | 0.52 | 0.17 | 0.32 |
| 141 | 14.80 | F 92% | 0.18 | 0.40 | 0.21 | 0.26 |
| 142 | 14.90 | F 93% | 0.06 | 0.48 | 0.37 | 0.30 |
| 143 | 14.93 | F 94% | 0.11 | 0.58 | 0.53 | 0.41 |
| 144 | 15.18 | F 95% | −0.05 | 0.40 | 0.16 | 0.17 |
| 145 | 15.32 | F 93% | 0.08 | 0.44 | 0.29 | 0.27 |
| 146 | 15.37 | F 92% | 0.46 | 0.67 | 0.19 | 0.44 |
| 147 | 15.62 | F 95% | 0.07 | 0.33 | 0.12 | 0.17 |
| 148 | 15.84 | F 92% | −0.13 | 0.33 | 0.28 | 0.16 |
| 149 | 15.96 | F 87% | 0.50 | 0.78 | 0.03 | 0.43 |
| 150 | 16.14 | F 91% | 0.17 | 0.51 | 0.17 | 0.28 |
| 151 | 16.31 | F 91% | 0.19 | 0.43 | 0.25 | 0.29 |
| 152 | 16.58 | F 90% | 0.17 | 0.56 | 0.20 | 0.31 |
| 153 | 16.67 | F 90% | 0.36 | 0.44 | 0.10 | 0.30 |
| 154 | 16.75 | F 92% | 0.14 | 0.40 | 0.27 | 0.27 |
| 155 | 18.15 | F 96% | 0.07 | 0.31 | 0.24 | 0.21 |
| 156 | 18.53 | F 93% | 0.08 | 0.25 | 0.20 | 0.18 |
| 157 | 18.80 | F 95% | 0.21 | 0.27 | 0.10 | 0.19 |
| 158 | 19.04 | F 93% | −0.01 | 0.08 | 0.12 | 0.06 |
| 159 | 19.24 | F 91% | 0.08 | 0.27 | 0.17 | 0.17 |
| 160 | 19.49 | F 90% | 0.19 | 0.40 | 0.10 | 0.23 |
| 161 | 19.64 | F 90% | 0.13 | 0.45 | 0.14 | 0.24 |
| 162 | 19.80 | F 90% | −0.18 | 0.07 | 0.04 | −0.02 |
| 163 | 19.90 | F 93% | −0.08 | 0.10 | 0.12 | 0.05 |
| 164 | 20.09 | F 96% | 0.14 | 0.66 | 0.13 | 0.31 |
| 165 | 20.57 | F 91% | 0.04 | −0.04 | −0.05 | −0.02 |
| 166 | 20.69 | F 91% | −0.06 | 0.09 | 0.06 | 0.03 |
| 167 | 20.82 | F 91% | 0.07 | 0.10 | −0.05 | 0.04 |
| 168 | 20.99 | F 91% | 0.06 | 0.10 | 0.02 | 0.06 |
| 169 | 21.77 | F 90% | −0.15 | 0.23 | 0.09 | 0.05 |
| 170 | 21.87 | F 92% | −0.01 | 0.03 | 0.15 | 0.06 |
| 171 | 21.96 | F 90% | −0.02 | 0.12 | 0.16 | 0.09 |
| 172 | 22.70 | F 96% | −0.04 | 0.00 | 0.05 | 0.00 |
| 173 | 22.94 | F 95% | −0.04 | 0.07 | 0.02 | 0.02 |
| 174 | 23.17 | F 95% | −0.07 | 0.14 | 0.09 | 0.06 |

Over the whole mesh, with the branches numbered by frequency at each wave vector:

| Branch | Range (THz) | Mean γ | Its standard deviation | Heat capacity at 300 K (k) | Mostly |
| --- | --- | --- | --- | --- | --- |
| 1 | 0.64i to 0.97 | 0.15 | 1.22 | 0.860 | F 45% |
| 2 | 0.12i to 1.15 | 0.17 | 1.80 | 0.984 | F 48% |
| 3 | 0.23 to 1.23 | 0.38 | 1.59 | 0.998 | F 49% |
| 4 | 0.78 to 1.31 | 0.35 | 0.67 | 0.997 | F 56% |
| 5 | 0.97 to 1.38 | 0.54 | 0.49 | 0.997 | F 52% |
| 6 | 1.03 to 1.44 | 0.55 | 0.41 | 0.997 | F 50% |
| 7 | 1.11 to 1.53 | 0.66 | 0.39 | 0.996 | F 50% |
| 8 | 1.18 to 1.65 | 0.57 | 0.41 | 0.996 | F 49% |
| 9 | 1.28 to 1.71 | 0.63 | 0.44 | 0.995 | F 51% |
| 10 | 1.32 to 1.77 | 0.63 | 0.48 | 0.995 | F 52% |
| 11 | 1.46 to 1.83 | 0.88 | 0.51 | 0.994 | F 53% |
| 12 | 1.55 to 1.90 | 1.16 | 0.54 | 0.994 | F 58% |
| 13 | 1.63 to 1.97 | 1.18 | 0.55 | 0.993 | F 61% |
| 14 | 1.72 to 2.06 | 1.12 | 0.61 | 0.992 | F 65% |
| 15 | 1.80 to 2.14 | 1.30 | 0.82 | 0.992 | F 65% |
| 16 | 1.87 to 2.25 | 1.18 | 0.59 | 0.991 | F 64% |
| 17 | 1.94 to 2.31 | 1.18 | 0.56 | 0.990 | F 67% |
| 18 | 2.01 to 2.34 | 1.17 | 0.51 | 0.990 | F 68% |
| 19 | 2.10 to 2.40 | 1.21 | 0.51 | 0.989 | F 69% |
| 20 | 2.15 to 2.46 | 1.11 | 0.45 | 0.989 | F 69% |
| 21 | 2.20 to 2.51 | 1.16 | 0.37 | 0.988 | F 69% |
| 22 | 2.25 to 2.64 | 0.94 | 0.42 | 0.988 | F 68% |
| 23 | 2.31 to 2.68 | 0.95 | 0.43 | 0.987 | F 69% |
| 24 | 2.40 to 2.76 | 0.92 | 0.31 | 0.986 | F 68% |
| 25 | 2.48 to 2.83 | 0.84 | 0.29 | 0.985 | F 69% |
| 26 | 2.54 to 2.88 | 0.88 | 0.32 | 0.984 | F 70% |
| 27 | 2.61 to 3.00 | 0.77 | 0.24 | 0.983 | F 71% |
| 28 | 2.71 to 3.04 | 0.67 | 0.30 | 0.983 | F 71% |
| 29 | 2.83 to 3.12 | 0.56 | 0.23 | 0.981 | F 70% |
| 30 | 2.91 to 3.22 | 0.59 | 0.26 | 0.980 | F 70% |
| 31 | 2.99 to 3.26 | 0.63 | 0.24 | 0.979 | F 70% |
| 32 | 3.07 to 3.38 | 0.68 | 0.19 | 0.978 | F 73% |
| 33 | 3.17 to 3.43 | 0.77 | 0.23 | 0.977 | F 75% |
| 34 | 3.26 to 3.50 | 0.70 | 0.22 | 0.976 | F 75% |
| 35 | 3.34 to 3.55 | 0.83 | 0.32 | 0.975 | F 77% |
| 36 | 3.43 to 3.61 | 0.75 | 0.24 | 0.974 | F 76% |
| 37 | 3.52 to 3.68 | 0.68 | 0.20 | 0.973 | F 76% |
| 38 | 3.60 to 3.75 | 0.83 | 0.21 | 0.972 | F 75% |
| 39 | 3.67 to 3.83 | 0.68 | 0.18 | 0.970 | F 75% |
| 40 | 3.75 to 3.92 | 0.63 | 0.18 | 0.969 | F 73% |
| 41 | 3.84 to 4.01 | 0.64 | 0.17 | 0.968 | F 72% |
| 42 | 3.93 to 4.12 | 0.59 | 0.18 | 0.966 | F 71% |
| 43 | 4.00 to 4.17 | 0.57 | 0.19 | 0.965 | F 71% |
| 44 | 4.08 to 4.24 | 0.56 | 0.16 | 0.964 | F 72% |
| 45 | 4.18 to 4.32 | 0.51 | 0.17 | 0.962 | F 74% |
| 46 | 4.27 to 4.38 | 0.62 | 0.16 | 0.961 | F 73% |
| 47 | 4.33 to 4.44 | 0.47 | 0.14 | 0.960 | F 73% |
| 48 | 4.42 to 4.52 | 0.53 | 0.14 | 0.959 | F 72% |
| 49 | 4.48 to 4.59 | 0.52 | 0.14 | 0.957 | F 73% |
| 50 | 4.55 to 4.68 | 0.49 | 0.15 | 0.956 | F 75% |
| 51 | 4.63 to 4.73 | 0.41 | 0.15 | 0.955 | F 73% |
| 52 | 4.72 to 4.81 | 0.48 | 0.13 | 0.953 | F 73% |
| 53 | 4.79 to 4.90 | 0.43 | 0.14 | 0.952 | F 74% |
| 54 | 4.83 to 4.98 | 0.51 | 0.14 | 0.950 | F 74% |
| 55 | 4.92 to 5.03 | 0.43 | 0.09 | 0.949 | F 75% |
| 56 | 4.96 to 5.08 | 0.42 | 0.13 | 0.948 | F 76% |
| 57 | 5.03 to 5.16 | 0.38 | 0.12 | 0.946 | F 75% |
| 58 | 5.08 to 5.24 | 0.34 | 0.10 | 0.945 | F 73% |
| 59 | 5.16 to 5.30 | 0.35 | 0.12 | 0.944 | F 74% |
| 60 | 5.24 to 5.35 | 0.35 | 0.12 | 0.942 | F 74% |
| 61 | 5.30 to 5.40 | 0.39 | 0.10 | 0.941 | F 75% |
| 62 | 5.35 to 5.49 | 0.37 | 0.13 | 0.940 | F 75% |
| 63 | 5.44 to 5.54 | 0.38 | 0.09 | 0.938 | F 75% |
| 64 | 5.48 to 5.63 | 0.40 | 0.14 | 0.937 | F 79% |
| 65 | 5.56 to 5.70 | 0.37 | 0.14 | 0.935 | F 77% |
| 66 | 5.63 to 5.76 | 0.39 | 0.11 | 0.934 | F 78% |
| 67 | 5.70 to 5.84 | 0.38 | 0.08 | 0.932 | F 77% |
| 68 | 5.78 to 5.90 | 0.44 | 0.13 | 0.930 | F 80% |
| 69 | 5.87 to 6.01 | 0.48 | 0.09 | 0.928 | F 81% |
| 70 | 5.96 to 6.07 | 0.52 | 0.10 | 0.926 | F 78% |
| 71 | 6.02 to 6.20 | 0.47 | 0.10 | 0.925 | F 78% |
| 72 | 6.11 to 6.22 | 0.47 | 0.08 | 0.923 | F 80% |
| 73 | 6.20 to 6.31 | 0.41 | 0.08 | 0.921 | F 81% |
| 74 | 6.27 to 6.46 | 0.40 | 0.08 | 0.918 | F 79% |
| 75 | 6.37 to 6.53 | 0.43 | 0.12 | 0.916 | F 76% |
| 76 | 6.46 to 6.60 | 0.40 | 0.10 | 0.914 | F 78% |
| 77 | 6.57 to 6.70 | 0.37 | 0.12 | 0.911 | F 78% |
| 78 | 6.64 to 6.77 | 0.41 | 0.12 | 0.909 | F 78% |
| 79 | 6.71 to 6.82 | 0.48 | 0.18 | 0.908 | F 79% |
| 80 | 6.78 to 6.89 | 0.42 | 0.13 | 0.906 | F 77% |
| 81 | 6.82 to 6.96 | 0.38 | 0.10 | 0.905 | F 76% |
| 82 | 6.90 to 7.02 | 0.43 | 0.13 | 0.903 | F 75% |
| 83 | 6.95 to 7.12 | 0.41 | 0.12 | 0.901 | F 76% |
| 84 | 7.03 to 7.18 | 0.38 | 0.10 | 0.899 | F 75% |
| 85 | 7.12 to 7.24 | 0.37 | 0.12 | 0.897 | F 78% |
| 86 | 7.19 to 7.35 | 0.40 | 0.09 | 0.894 | F 78% |
| 87 | 7.30 to 7.42 | 0.40 | 0.08 | 0.892 | F 79% |
| 88 | 7.38 to 7.49 | 0.37 | 0.06 | 0.890 | F 80% |
| 89 | 7.44 to 7.57 | 0.45 | 0.05 | 0.888 | F 80% |
| 90 | 7.55 to 7.68 | 0.46 | 0.07 | 0.885 | F 81% |
| 91 | 7.62 to 7.76 | 0.56 | 0.10 | 0.883 | F 82% |
| 92 | 7.70 to 7.88 | 0.51 | 0.09 | 0.881 | F 82% |
| 93 | 7.79 to 7.93 | 0.47 | 0.06 | 0.878 | F 81% |
| 94 | 7.86 to 8.02 | 0.48 | 0.05 | 0.876 | F 84% |
| 95 | 7.93 to 8.08 | 0.45 | 0.06 | 0.874 | F 85% |
| 96 | 7.98 to 8.15 | 0.49 | 0.05 | 0.872 | F 85% |
| 97 | 8.04 to 8.22 | 0.57 | 0.05 | 0.870 | F 83% |
| 98 | 8.07 to 8.30 | 0.57 | 0.05 | 0.868 | F 84% |
| 99 | 8.18 to 8.38 | 0.53 | 0.05 | 0.866 | F 84% |
| 100 | 8.25 to 8.42 | 0.55 | 0.05 | 0.864 | F 83% |
| 101 | 8.30 to 8.52 | 0.50 | 0.06 | 0.862 | F 86% |
| 102 | 8.41 to 8.58 | 0.51 | 0.05 | 0.860 | F 85% |
| 103 | 8.46 to 8.64 | 0.49 | 0.06 | 0.858 | F 87% |
| 104 | 8.50 to 8.68 | 0.47 | 0.07 | 0.856 | F 87% |
| 105 | 8.58 to 8.73 | 0.47 | 0.06 | 0.855 | F 87% |
| 106 | 8.65 to 8.78 | 0.45 | 0.06 | 0.853 | F 87% |
| 107 | 8.75 to 8.86 | 0.50 | 0.07 | 0.850 | F 83% |
| 108 | 8.84 to 8.95 | 0.54 | 0.05 | 0.847 | F 86% |
| 109 | 8.91 to 9.03 | 0.50 | 0.05 | 0.845 | F 83% |
| 110 | 8.98 to 9.12 | 0.49 | 0.04 | 0.842 | F 79% |
| 111 | 9.07 to 9.20 | 0.53 | 0.05 | 0.839 | F 82% |
| 112 | 9.20 to 9.28 | 0.50 | 0.06 | 0.836 | F 78% |
| 113 | 9.26 to 9.36 | 0.49 | 0.07 | 0.834 | F 78% |
| 114 | 9.36 to 9.54 | 0.56 | 0.09 | 0.830 | F 79% |
| 115 | 9.48 to 9.69 | 0.47 | 0.05 | 0.826 | F 80% |
| 116 | 9.58 to 9.86 | 0.40 | 0.04 | 0.821 | F 79% |
| 117 | 9.75 to 10.01 | 0.64 | 0.08 | 0.815 | F 86% |
| 118 | 9.93 to 10.07 | 0.47 | 0.19 | 0.811 | F 76% |
| 119 | 10.08 to 10.28 | 0.37 | 0.08 | 0.806 | F 82% |
| 120 | 10.24 to 10.38 | 0.45 | 0.05 | 0.801 | F 82% |
| 121 | 10.47 to 10.79 | 0.45 | 0.12 | 0.790 | F 74% |
| 122 | 10.65 to 10.94 | 0.40 | 0.10 | 0.785 | F 68% |
| 123 | 11.12 to 11.22 | 0.22 | 0.06 | 0.771 | F 89% |
| 124 | 11.21 to 11.51 | 0.30 | 0.04 | 0.765 | F 89% |
| 125 | 11.61 to 11.80 | 0.28 | 0.06 | 0.753 | F 93% |
| 126 | 11.89 to 12.36 | 0.32 | 0.01 | 0.738 | F 84% |
| 127 | 12.53 to 12.67 | 0.36 | 0.03 | 0.720 | F 91% |
| 128 | 12.66 to 12.95 | 0.29 | 0.03 | 0.712 | F 93% |
| 129 | 12.87 to 13.08 | 0.26 | 0.03 | 0.707 | F 93% |
| 130 | 13.14 to 13.31 | 0.45 | 0.04 | 0.698 | F 96% |
| 131 | 13.42 to 13.53 | 0.31 | 0.07 | 0.688 | F 93% |
| 132 | 13.52 to 13.69 | 0.34 | 0.08 | 0.684 | F 94% |
| 133 | 13.62 to 13.85 | 0.33 | 0.06 | 0.678 | F 94% |
| 134 | 13.78 to 14.00 | 0.20 | 0.17 | 0.672 | F 92% |
| 135 | 13.92 to 14.25 | 0.25 | 0.07 | 0.665 | F 93% |
| 136 | 14.14 to 14.45 | 0.25 | 0.11 | 0.659 | F 94% |
| 137 | 14.27 to 14.55 | 0.29 | 0.06 | 0.654 | F 94% |
| 138 | 14.46 to 14.63 | 0.29 | 0.04 | 0.649 | F 93% |
| 139 | 14.51 to 14.79 | 0.32 | 0.04 | 0.645 | F 93% |
| 140 | 14.63 to 14.88 | 0.33 | 0.06 | 0.641 | F 93% |
| 141 | 14.75 to 14.97 | 0.30 | 0.04 | 0.637 | F 92% |
| 142 | 14.86 to 15.13 | 0.30 | 0.06 | 0.633 | F 94% |
| 143 | 14.95 to 15.22 | 0.26 | 0.05 | 0.628 | F 93% |
| 144 | 15.15 to 15.33 | 0.25 | 0.04 | 0.623 | F 94% |
| 145 | 15.32 to 15.57 | 0.26 | 0.07 | 0.616 | F 92% |
| 146 | 15.38 to 15.72 | 0.31 | 0.06 | 0.610 | F 92% |
| 147 | 15.63 to 15.86 | 0.28 | 0.08 | 0.604 | F 92% |
| 148 | 15.80 to 16.01 | 0.29 | 0.06 | 0.599 | F 91% |
| 149 | 15.98 to 16.15 | 0.32 | 0.08 | 0.593 | F 91% |
| 150 | 16.11 to 16.35 | 0.27 | 0.03 | 0.586 | F 91% |
| 151 | 16.25 to 16.57 | 0.29 | 0.05 | 0.581 | F 91% |
| 152 | 16.44 to 16.66 | 0.31 | 0.04 | 0.576 | F 91% |
| 153 | 16.58 to 17.05 | 0.27 | 0.03 | 0.567 | F 91% |
| 154 | 16.91 to 17.89 | 0.25 | 0.03 | 0.547 | F 90% |
| 155 | 18.03 to 18.42 | 0.18 | 0.03 | 0.515 | F 94% |
| 156 | 18.17 to 18.69 | 0.21 | 0.03 | 0.506 | F 94% |
| 157 | 18.38 to 18.91 | 0.19 | 0.02 | 0.500 | F 93% |
| 158 | 18.64 to 19.09 | 0.16 | 0.04 | 0.493 | F 93% |
| 159 | 18.87 to 19.28 | 0.20 | 0.03 | 0.487 | F 92% |
| 160 | 18.98 to 19.53 | 0.21 | 0.03 | 0.480 | F 93% |
| 161 | 19.33 to 19.66 | 0.09 | 0.04 | 0.473 | F 93% |
| 162 | 19.40 to 19.86 | 0.07 | 0.03 | 0.466 | F 93% |
| 163 | 19.76 to 20.09 | 0.22 | 0.10 | 0.456 | F 94% |
| 164 | 20.04 to 20.35 | 0.08 | 0.13 | 0.447 | F 90% |
| 165 | 20.57 to 20.67 | 0.02 | 0.02 | 0.433 | F 90% |
| 166 | 20.70 to 21.02 | 0.02 | 0.01 | 0.423 | F 90% |
| 167 | 20.84 to 21.21 | 0.04 | 0.02 | 0.418 | F 90% |
| 168 | 20.99 to 21.66 | 0.03 | 0.02 | 0.405 | F 90% |
| 169 | 21.66 to 21.79 | 0.04 | 0.02 | 0.398 | F 90% |
| 170 | 21.83 to 21.96 | 0.07 | 0.01 | 0.393 | F 93% |
| 171 | 21.93 to 22.14 | 0.07 | 0.01 | 0.388 | F 91% |
| 172 | 22.64 to 22.77 | 0.03 | 0.02 | 0.369 | F 96% |
| 173 | 22.77 to 23.00 | 0.02 | 0.00 | 0.364 | F 96% |
| 174 | 23.01 to 23.17 | 0.07 | 0.01 | 0.357 | F 95% |

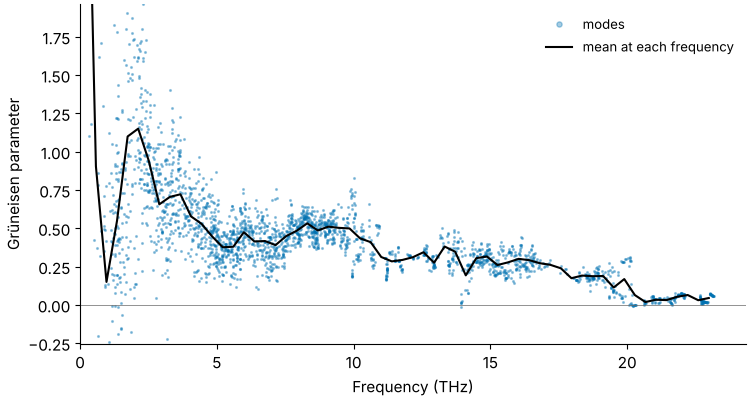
The volume Grüneisen parameters of 2,500 modes of F3 picked at random from the mesh, of which 36 lie outside the plot. A positive one softens as the crystal swells. Modes with a negative one hold 1.9% of the heat capacity at 300 K.

#### Expansion to first order

Warming at a fixed cell builds up a thermal pressure, positive in compression, whose slope with temperature is Σ c·γᵢ/V over the modes, where c is a mode's heat capacity. Letting the cell yield turns that into α = S·Σ c·γ/V. At 300 K, Cv = 2.4584 k per atom and V = 14.693 Å³ per atom, so Cv/V = 2.3102 MPa/K.

| Direction | γ, weighted by heat capacity | Thermal pressure's slope (MPa/K) | α (10⁻⁶/K) |
| --- | --- | --- | --- |
| xx | 0.573 | 1.323 | 38.10 |
| yy | 0.440 | 1.015 | 5.79 |
| zz | 0.507 | 1.172 | 16.39 |
| yz | 0.035 | 0.081 | 71.40 |
| xz | −0.064 | −0.147 | −41.04 |
| xy | 0.065 | 0.150 | 5.59 |

The first three add up to a volume coefficient of 60.3×10⁻⁶/K, and the shears are engineering strains. The tensor's principal values are −28.7, 30.9, 58.1×10⁻⁶/K. Zero-point motion alone swells the static cell by 1.01% in volume. The heat capacity at constant pressure adds T·V·α·C·α, which is 0.0281 k per atom at 300 K.

| T (K) | γ = αBV/Cv | α along a (10⁻⁶/K) | along b | along c | α volume | Volume over the static one (%) | Cp (J/(K mol of atoms)) |
| --- | --- | --- | --- | --- | --- | --- | --- |
| 30 | 0.579 | 8.03 | −0.11 | −0.10 | 8.41 | 1.014 | 2.373 |
| 40 | 0.626 | 11.40 | 0.05 | 1.89 | 13.95 | 1.025 | 3.642 |
| 50 | 0.632 | 14.46 | 0.28 | 3.71 | 19.03 | 1.041 | 4.922 |
| 75 | 0.609 | 20.98 | 1.04 | 7.19 | 29.62 | 1.103 | 7.967 |
| 100 | 0.583 | 25.94 | 1.92 | 9.58 | 37.65 | 1.187 | 10.588 |
| 125 | 0.561 | 29.53 | 2.76 | 11.30 | 43.67 | 1.289 | 12.765 |
| 150 | 0.543 | 32.09 | 3.53 | 12.59 | 48.18 | 1.404 | 14.573 |
| 200 | 0.515 | 35.29 | 4.78 | 14.33 | 54.24 | 1.662 | 17.344 |
| 250 | 0.495 | 37.06 | 5.67 | 15.41 | 57.92 | 1.943 | 19.291 |
| 300 | 0.482 | 38.12 | 6.30 | 16.11 | 60.28 | 2.239 | 20.675 |
| 350 | 0.472 | 38.79 | 6.75 | 16.58 | 61.85 | 2.544 | 21.677 |
| 400 | 0.465 | 39.24 | 7.07 | 16.92 | 62.95 | 2.857 | 22.421 |
| 450 | 0.460 | 39.55 | 7.31 | 17.16 | 63.74 | 3.173 | 22.986 |
| 500 | 0.457 | 39.78 | 7.49 | 17.34 | 64.32 | 3.494 | 23.427 |

Under 30 K the mesh is too coarse for the few modes that count. By 600 K the strain from warming has passed 1.7% in the mean or 3% in one direction, and a theory of first order gives no value.

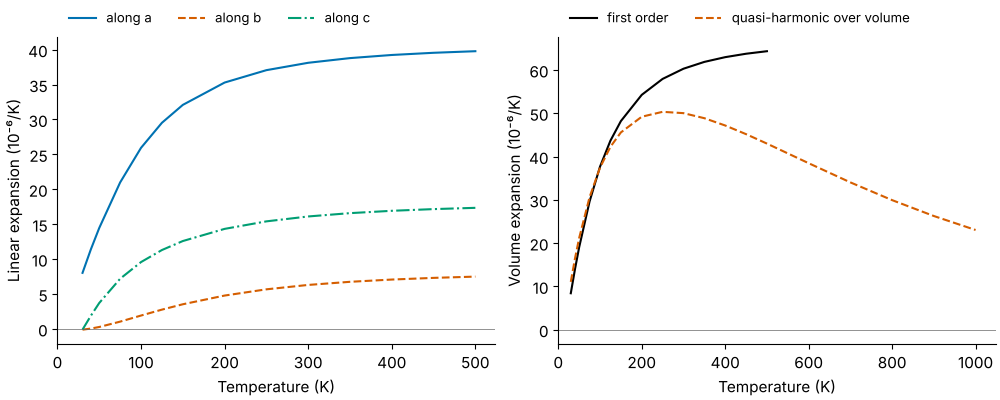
The coefficients of thermal expansion of F3, along the conventional cell's axes to first order (left) and of its volume (right). The first-order curves end before the strain from warming passes 1.7% in the mean or 3% in one direction. The quasi-harmonic curve ends where its least free energy leaves the volumes in the fit, or at 1,000 K.

#### The quasi-harmonic approximation over volume

At each of these volumes the cell's shape and the atoms were relaxed in the static potential, and the phonons were calculated again. Energies are in meV per atom, the static one being measured from the static minimum.

| Change (%) | Volume (Å³/atom) | Static energy | Static pressure (GPa) | Lowest mode (THz) | Mean (THz) | Phonons' free energy at 0 K | 300 K | 600 K | 900 K | In the fit |
| --- | --- | --- | --- | --- | --- | --- | --- | --- | --- | --- |
| −3.5 | 14.178 | −0.72 | 0.164 | 0.64i | 8.865 | 55.00 | 15.64 | −89.36 | −232.14 | no |
| −2.0 | 14.399 | −0.77 | −0.083 | 0.64i | 8.826 | 54.76 | 15.08 | −90.40 | −233.68 | no |
| −1.0 | 14.546 | −0.63 | −0.206 | 0.65i | 8.806 | 54.63 | 14.76 | −91.00 | −234.57 | no |
| 0.0 | 14.693 | 0.00 | 0.000 | 0.64i | 8.836 | 54.81 | 15.07 | −90.44 | −233.75 | yes |
| 1.0 | 14.840 | 0.08 | −0.178 | 0.64i | 8.809 | 54.65 | 14.68 | −91.16 | −234.81 | yes |
| 2.0 | 14.986 | 0.32 | −0.335 | 0.64i | 8.784 | 54.49 | 14.31 | −91.86 | −235.84 | yes |
| 3.5 | 15.207 | 0.92 | −0.521 | 0.65i | 8.753 | 54.30 | 13.83 | −92.74 | −237.14 | yes |
| 5.0 | 15.427 | 1.71 | −0.612 | 0.65i | 8.736 | 54.20 | 13.53 | −93.30 | −237.95 | yes |
| 7.0 | 15.721 | 2.79 | −0.532 | 0.65i | 8.742 | 54.24 | 13.53 | −93.31 | −237.97 | no |
| 9.5 | 16.088 | 3.75 | −0.316 | 0.64i | 8.769 | 54.40 | 13.84 | −92.76 | −237.15 | no |

Modes that are imaginary or under 0.1 THz are left out of the sums, and take their entropy with them. So the fit uses the longest run of volumes round the static one in which a real lowest mode keeps a third of its frequency, the share that is left out changes by under 0.05%, the cell relaxed, and the results lie on smooth curves.

The static energy is fitted by a third-order Birch–Murnaghan curve, which gives the calculated pressures within 0.02 GPa, and the phonons' free energy by a parabola, which misses it at 300 K by at most 0.022 meV per atom. Their sum F is least at the equilibrium volume. There B = V·∂²F/∂V², α = (∂s/∂V)/B with s the entropy, and Cp = Cv + T·V·B·α².

| T (K) | Volume (Å³/atom) | B (GPa) | α volume (10⁻⁶/K) | The same to first order | Cp (J/(K mol of atoms)) |
| --- | --- | --- | --- | --- | --- |
| 0 | 14.8386 | 20.4 | 0.0 | 0.0 | 0.000 |
| 50 | 14.8453 | 20.3 | 21.2 | 19.0 | 4.961 |
| 75 | 14.8548 | 20.2 | 30.6 | 29.6 | 8.010 |
| 100 | 14.8677 | 20.1 | 37.4 | 37.7 | 10.629 |
| 125 | 14.8825 | 20.0 | 42.2 | 43.7 | 12.800 |
| 150 | 14.8989 | 19.9 | 45.6 | 48.2 | 14.600 |
| 200 | 14.9343 | 19.8 | 49.2 | 54.2 | 17.347 |
| 250 | 14.9716 | 19.7 | 50.3 | 57.9 | 19.263 |
| 300 | 15.0094 | 19.7 | 50.0 | 60.3 | 20.611 |
| 350 | 15.0465 | 19.8 | 48.8 | 61.9 | 21.574 |
| 400 | 15.0827 | 19.9 | 47.2 | 62.9 | 22.274 |
| 450 | 15.1176 | 20.1 | 45.2 | 63.7 | 22.794 |
| 500 | 15.1510 | 20.4 | 43.0 | 64.3 | 23.186 |
| 600 | 15.2128 | 21.0 | 38.5 | none | 23.722 |
| 700 | 15.2680 | 21.9 | 34.0 | none | 24.055 |
| 800 | 15.3169 | 22.9 | 29.9 | none | 24.273 |
| 900 | 15.3599 | 24.0 | 26.3 | none | 24.420 |
| 1000 | 15.3977 | 25.3 | 23.0 | none | 24.523 |

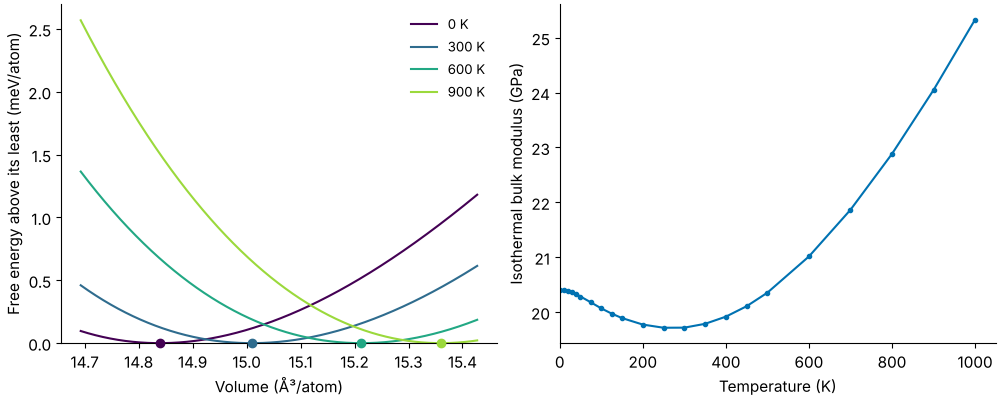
The fitted quasi-harmonic free energy of F3 against volume, each curve measured from its own lowest value, with a dot on each minimum that lies inside the range (left). The bulk modulus is the curvature at the minimum (right).

#### Error bars

The first-order calculation was repeated with a supercell of 1276 atoms, a mesh of 8×4×2 and strains of ±1.0%. Its lowest mode is 0.46i THz. At 300 K the two runs give the following.

| Run | α along a (10⁻⁶/K) | along b | along c | α volume | γ = αBV/Cv | Static B (GPa) | Cp (J/(K mol of atoms)) | Entropy (J/(K mol of atoms)) |
| --- | --- | --- | --- | --- | --- | --- | --- | --- |
| Main | 38.12 | 6.30 | 16.11 | 60.28 | 0.48 | 18.45 | 20.67 | 25.52 |
| Repeated | 34.65 | 6.65 | 17.22 | 58.33 | 0.47 | 18.46 | 20.67 | 25.55 |

The fit over volume was repeated without an outer volume.

| Fit | B (GPa) | α volume (10⁻⁶/K) |
| --- | --- | --- |
| All volumes | 19.72 | 50.02 |
| Without the smallest | 21.46 | 47.49 |
| Without the largest | 17.82 | 56.86 |

| Value | Source | Arithmetic | Change |
| --- | --- | --- | --- |
| Volume expansion, first order (10⁻⁶/K) | supercell, mesh and strain | 58.33 − 60.28 | −1.95 |
| Volume expansion, first order (10⁻⁶/K) | the two theories | 50.02 − 60.28 | −10.26 |
| Volume expansion, quasi-harmonic over volume (10⁻⁶/K) | the two theories | 60.28 − 50.02 | 10.26 |
| Volume expansion, quasi-harmonic over volume (10⁻⁶/K) | the fit's range | 56.86 − 50.02 | 6.84 |
| Grüneisen parameter, αBV/Cv | supercell, mesh and strain | 0.47 − 0.48 | −0.01 |
| Grüneisen parameter, αBV/Cv | the two theories | −10.26 × 0.0080, which is BV/Cv in 10⁶ K | −0.08 |
| Cp (J/(K mol of atoms)) | supercell, mesh and strain | 20.67 − 20.67 | 0.00 |
| Cp (J/(K mol of atoms)) | the expansion's bar | 2 × 10.44/117.77 × 0.23, which is Cp − Cv; 117.77 is the sum of the principal expansions without their signs | 0.04 |
| Vibrational entropy (J/(K mol of atoms)) | supercell, mesh and strain | 25.55 − 25.52 | 0.03 |
| Static bulk modulus (GPa) | supercell, mesh and strain | 18.46 − 18.45 | 0.01 |
| Bulk modulus, quasi-harmonic over volume (GPa) | the fit's range | 17.82 − 19.72 | −1.90 |

A value's bar is the root of the sum of the squares of its changes, and at least one in the last place that is printed.

### The polymorph's values

| At 300 K | Value | Error bar | The bar covers |
| --- | --- | --- | --- |
| Volume expansion, first order (10⁻⁶/K) | 60.3 | ±10.4 | supercell, mesh and strain; the two theories |
| Volume expansion, quasi-harmonic over volume (10⁻⁶/K) | 50.0 | ±12.3 | the two theories; the fit's range |
| Grüneisen parameter, αBV/Cv | 0.48 | ±0.08 | supercell, mesh and strain; the two theories |
| Cp (J/(K mol of atoms)) | 20.67 | ±0.04 | supercell, mesh and strain; the expansion's bar |
| Vibrational entropy (J/(K mol of atoms)) | 25.52 | ±0.03 | supercell, mesh and strain |
| Static bulk modulus (GPa) | 18.5 | ±0.1 | supercell, mesh and strain |
| Bulk modulus, quasi-harmonic over volume (GPa) | 19.7 | ±1.9 | the fit's range |
| Cp (J/(g K)) | 0.486 | ±0.001 | supercell, mesh and strain; the expansion's bar |
| Debye temperature of the hot limit, from the mean square frequency (K) | 660 | not calculated | nothing |

The linear expansion of F3 at 300 K, to first order and in 10⁻⁶/K, is:

| Run | Along a | Along b | Along c | Least principal value | Middle | Greatest |
| --- | --- | --- | --- | --- | --- | --- |
| Main | 38.1 | 6.3 | 16.1 | −28.7 | 30.9 | 58.1 |
| Repeated with other settings | 34.6 | 6.6 | 17.2 | −26.3 | 28.7 | 55.9 |

As a test, six supercells were drawn from the harmonic phonons' own distribution of displacements, with zero-point motion. This is the rms force that the harmonic constants miss in them, as a share of the whole, at the first of 100, 300 and 600 K where it passes 40%. The test's supercell is smaller than the phonons', and has harmonic constants of its own. A large share need not shift an element's mean frequency much.

| T (K) | All atoms of F3 | F | Zr | In | Ta |
| --- | --- | --- | --- | --- | --- |
| 300 | 43% | 46% | 26% | 32% | 45% |

No bar covers anharmonicity beyond the quasi-harmonic level or the functional's error. With the force constants interpolated between the supercell's own wave vectors, F3 has imaginary modes down to 0.70i THz, which are left out of any sum that meets them. At q = (−1/9, 1/9, 1/3) in the conventional cell's reciprocal axes, interpolation gives 0.70i THz, and a supercell that holds that wave vector gives 0.50 THz. So that mode is an artefact of the interpolation. False softness tends to overstate the atoms' thermal motion, and makes other values that hang on the lowest modes less sure. In F3 43% of the rms force at 300 K isn't harmonic, so its values at that temperature and above are rough. No separate long-range electric term is added to the phonons, so the splitting of longitudinal from transverse optical modes is missing at Γ and rough near it. Values above room temperature assume that the phase survives.

## Thermal conductivity of the lattice of polymorph F3

The phonons here are calculated in the learned interatomic potential that was used for the structure search.

Phonons carry heat in two ways. Each mode travels as a particle until it is scattered, which gives κ = Σ c·v·v·τ/V from its heat capacity c, group velocity v and lifetime τ. Where branches lie closer together than their widths, heat also passes between them like a wave. That second part, the coherence, comes from the terms of the Green–Kubo formula that join two different branches at one wave vector, each weighted by a Lorentzian of their difference in frequency with the sum of their widths. It is negligible in simple crystals, but its share grows with temperature, and it can dominate in large or soft cells. Both need the modes' widths, and so the cubic part of the energy.

Polymorph F3's values are those of ordering F3-1 (P1, 58 atoms) alone. It stands for 100% of the weight at 300 K, which is its own and that of any other orderings that weren't calculated and are assigned to it. It is periodic, so disorder among the sites isn't included.

### Polymorph F3

The structure (58 atoms in the primitive cell) is at rest in the potential, and its harmonic constants come from a supercell of 2726 atoms.

#### How anharmonic it is

Six supercells were drawn at each temperature from the harmonic phonons' own distribution of displacements, with zero-point motion and without modes under 0.3 THz. The measure is the rms of the force that the harmonic constants miss, over the rms of the whole force. The test's supercell is smaller than the phonons', and has harmonic constants of its own. Perturbation theory is taken here to be rough where that passes 0.4.

| T (K) | All atoms | F | Zr | In | Ta |
| --- | --- | --- | --- | --- | --- |
| 100 | 0.212 | 0.209 | 0.191 | 0.218 | 0.223 |
| 300 | 0.429 | 0.457 | 0.257 | 0.318 | 0.446 |
| 600 | 0.532 | 0.572 | 0.327 | 0.407 | 0.532 |

#### Third-order force constants

Each atom of the primitive cell was moved by ±0.03 Å along each axis, together with each atom within 5.37 Å of it, in a supercell of 232 atoms. That took 95,904 supercells. From the force F on a third atom, Φ = −[F(+,+) − F(+,−) − F(−,+) + F(−,−)]/(4h²), where h is the step. The constants were kept for the 58,654 ordered sets of three atoms, the first in the primitive cell, that all lie within that range of one another. They should not depend on the order of the three, and averaging over the orders changed them by 0.29%. They should also sum to zero over any one atom, since moving the whole crystal costs nothing. The cut-off breaks that rule slightly, and restoring it changed them by 0.86%.

#### Widths

A mode decays into two others, or merges with one, at a rate given by the golden rule, and its width is that rate over 2π. The sum runs over a mesh of 84 wave vectors, of which 43 are distinct, with tetrahedra for the conservation of energy. Natural isotopes add a width that doesn't depend on temperature. Widths here are full widths in THz, and a lifetime is τ = 1/(2π × width). These are the optical modes at Γ. The rule fails for a mode that is wider than its frequency, and overstates the isotopes' width in a flat branch. No separate long-range electric term is added to the phonons, so the splitting of longitudinal from transverse optical modes is missing at Γ and rough near it.

| Mode | THz | Width at 100 K | 300 K | 600 K | From isotopes | Lifetime at 300 K (ps) |
| --- | --- | --- | --- | --- | --- | --- |
| 4 | 0.77 | 0.0557 | 0.1909 | 0.3879 | 0.0000 | 0.834 |
| 5 | 1.01 | 0.0264 | 0.0899 | 0.1828 | 0.0000 | 1.77 |
| 6 | 1.13 | 0.0171 | 0.0584 | 0.1191 | 0.0000 | 2.73 |
| 7 | 1.16 | 0.0382 | 0.1295 | 0.2631 | 0.0000 | 1.23 |
| 8 | 1.21 | 0.0289 | 0.0968 | 0.1963 | 0.0000 | 1.64 |
| 9 | 1.37 | 0.0307 | 0.1042 | 0.2118 | 0.0000 | 1.53 |
| 10 | 1.41 | 0.0309 | 0.1052 | 0.2138 | 0.0000 | 1.51 |
| 11 | 1.54 | 0.0309 | 0.1046 | 0.2125 | 0.0000 | 1.52 |
| 12 | 1.66 | 0.0449 | 0.1495 | 0.3034 | 0.0000 | 1.06 |
| 13 | 1.69 | 0.0457 | 0.1535 | 0.3116 | 0.0000 | 1.04 |
| 14 | 1.75 | 0.0473 | 0.1643 | 0.3353 | 0.0000 | 0.968 |
| 15 | 1.85 | 0.0495 | 0.1710 | 0.3486 | 0.0000 | 0.931 |
| 16 | 1.89 | 0.0400 | 0.1381 | 0.2815 | 0.0000 | 1.15 |
| 17 | 1.94 | 0.0434 | 0.1478 | 0.3007 | 0.0000 | 1.08 |
| 18 | 2.07 | 0.0535 | 0.1822 | 0.3707 | 0.0000 | 0.874 |
| 19 | 2.15 | 0.0448 | 0.1518 | 0.3090 | 0.0000 | 1.05 |
| 20 | 2.19 | 0.0518 | 0.1785 | 0.3636 | 0.0000 | 0.891 |
| 21 | 2.22 | 0.0649 | 0.2152 | 0.4365 | 0.0000 | 0.740 |
| 22 | 2.29 | 0.0620 | 0.2099 | 0.4269 | 0.0000 | 0.758 |
| 23 | 2.37 | 0.0916 | 0.2966 | 0.5997 | 0.0000 | 0.537 |
| 24 | 2.43 | 0.0884 | 0.2912 | 0.5902 | 0.0000 | 0.546 |
| 25 | 2.51 | 0.0572 | 0.1943 | 0.3953 | 0.0000 | 0.819 |
| 26 | 2.53 | 0.0559 | 0.1967 | 0.4020 | 0.0000 | 0.809 |
| 27 | 2.59 | 0.0637 | 0.2149 | 0.4375 | 0.0000 | 0.741 |
| 28 | 2.80 | 0.0917 | 0.3138 | 0.6397 | 0.0001 | 0.507 |
| 29 | 2.84 | 0.0724 | 0.2422 | 0.4933 | 0.0000 | 0.657 |
| 30 | 2.94 | 0.0692 | 0.2401 | 0.4907 | 0.0000 | 0.663 |
| 31 | 3.01 | 0.0820 | 0.2829 | 0.5786 | 0.0000 | 0.562 |
| 32 | 3.11 | 0.0954 | 0.3229 | 0.6573 | 0.0000 | 0.493 |
| 33 | 3.27 | 0.1042 | 0.3515 | 0.7155 | 0.0000 | 0.453 |
| 34 | 3.31 | 0.0866 | 0.2898 | 0.5899 | 0.0000 | 0.549 |
| 35 | 3.36 | 0.0805 | 0.2787 | 0.5702 | 0.0000 | 0.571 |
| 36 | 3.44 | 0.0962 | 0.3226 | 0.6570 | 0.0000 | 0.493 |
| 37 | 3.56 | 0.1109 | 0.3661 | 0.7444 | 0.0000 | 0.435 |
| 38 | 3.67 | 0.1008 | 0.3315 | 0.6735 | 0.0000 | 0.480 |
| 39 | 3.69 | 0.0789 | 0.2695 | 0.5521 | 0.0000 | 0.591 |
| 40 | 3.79 | 0.0739 | 0.2565 | 0.5255 | 0.0000 | 0.620 |
| 41 | 3.88 | 0.0948 | 0.3222 | 0.6597 | 0.0001 | 0.494 |
| 42 | 3.97 | 0.0809 | 0.2739 | 0.5600 | 0.0000 | 0.581 |
| 43 | 4.03 | 0.0841 | 0.2945 | 0.6035 | 0.0000 | 0.540 |
| 44 | 4.08 | 0.0775 | 0.2686 | 0.5503 | 0.0000 | 0.592 |
| 45 | 4.19 | 0.1034 | 0.3608 | 0.7386 | 0.0000 | 0.441 |
| 46 | 4.30 | 0.1161 | 0.3734 | 0.7578 | 0.0000 | 0.426 |
| 47 | 4.41 | 0.1112 | 0.3773 | 0.7722 | 0.0000 | 0.422 |
| 48 | 4.43 | 0.0847 | 0.2929 | 0.6003 | 0.0000 | 0.543 |
| 49 | 4.52 | 0.1146 | 0.3792 | 0.7723 | 0.0000 | 0.420 |
| 50 | 4.56 | 0.1249 | 0.4067 | 0.8273 | 0.0000 | 0.391 |
| 51 | 4.67 | 0.1008 | 0.3427 | 0.7009 | 0.0000 | 0.464 |
| 52 | 4.75 | 0.0674 | 0.2293 | 0.4700 | 0.0001 | 0.694 |
| 53 | 4.83 | 0.0836 | 0.2790 | 0.5693 | 0.0001 | 0.570 |
| 54 | 4.99 | 0.0758 | 0.2569 | 0.5257 | 0.0001 | 0.619 |
| 55 | 5.02 | 0.1068 | 0.3442 | 0.7003 | 0.0001 | 0.462 |
| 56 | 5.05 | 0.0896 | 0.2919 | 0.5954 | 0.0000 | 0.545 |
| 57 | 5.13 | 0.0863 | 0.2820 | 0.5752 | 0.0001 | 0.564 |
| 58 | 5.20 | 0.0997 | 0.3275 | 0.6686 | 0.0001 | 0.486 |
| 59 | 5.27 | 0.1002 | 0.3389 | 0.6950 | 0.0001 | 0.469 |
| 60 | 5.30 | 0.1000 | 0.3270 | 0.6653 | 0.0000 | 0.487 |
| 61 | 5.33 | 0.0857 | 0.2900 | 0.5929 | 0.0001 | 0.549 |
| 62 | 5.46 | 0.0887 | 0.2884 | 0.5873 | 0.0001 | 0.552 |
| 63 | 5.51 | 0.1198 | 0.3846 | 0.7821 | 0.0000 | 0.414 |
| 64 | 5.58 | 0.0947 | 0.3187 | 0.6529 | 0.0001 | 0.499 |
| 65 | 5.66 | 0.1219 | 0.3942 | 0.8031 | 0.0001 | 0.404 |
| 66 | 5.72 | 0.1011 | 0.3297 | 0.6727 | 0.0001 | 0.483 |
| 67 | 5.77 | 0.1204 | 0.3906 | 0.7958 | 0.0001 | 0.407 |
| 68 | 5.81 | 0.1079 | 0.3573 | 0.7301 | 0.0000 | 0.445 |
| 69 | 5.91 | 0.0888 | 0.3076 | 0.6344 | 0.0000 | 0.517 |
| 70 | 5.97 | 0.0872 | 0.2948 | 0.6043 | 0.0000 | 0.540 |
| 71 | 6.13 | 0.0959 | 0.3122 | 0.6384 | 0.0001 | 0.510 |
| 72 | 6.22 | 0.1231 | 0.3916 | 0.7971 | 0.0002 | 0.406 |
| 73 | 6.27 | 0.0946 | 0.3024 | 0.6175 | 0.0003 | 0.526 |
| 74 | 6.34 | 0.0949 | 0.3117 | 0.6393 | 0.0002 | 0.510 |
| 75 | 6.38 | 0.0694 | 0.2208 | 0.4486 | 0.0000 | 0.721 |
| 76 | 6.47 | 0.0936 | 0.2959 | 0.6015 | 0.0000 | 0.538 |
| 77 | 6.55 | 0.1237 | 0.3805 | 0.7699 | 0.0002 | 0.418 |
| 78 | 6.69 | 0.1306 | 0.4004 | 0.8099 | 0.0000 | 0.397 |
| 79 | 6.73 | 0.0826 | 0.2715 | 0.5564 | 0.0001 | 0.586 |
| 80 | 6.77 | 0.0862 | 0.2804 | 0.5725 | 0.0001 | 0.567 |
| 81 | 6.85 | 0.1466 | 0.4571 | 0.9271 | 0.0001 | 0.348 |
| 82 | 6.93 | 0.0950 | 0.3092 | 0.6321 | 0.0002 | 0.514 |
| 83 | 7.00 | 0.1197 | 0.3706 | 0.7528 | 0.0001 | 0.429 |
| 84 | 7.08 | 0.1059 | 0.3352 | 0.6836 | 0.0004 | 0.474 |
| 85 | 7.19 | 0.1245 | 0.3809 | 0.7716 | 0.0005 | 0.417 |
| 86 | 7.27 | 0.1244 | 0.3888 | 0.7926 | 0.0002 | 0.409 |
| 87 | 7.35 | 0.1373 | 0.4128 | 0.8346 | 0.0000 | 0.386 |
| 88 | 7.39 | 0.0935 | 0.2909 | 0.5935 | 0.0000 | 0.547 |
| 89 | 7.50 | 0.0947 | 0.2847 | 0.5763 | 0.0000 | 0.559 |
| 90 | 7.61 | 0.1257 | 0.3693 | 0.7438 | 0.0002 | 0.431 |
| 91 | 7.69 | 0.1455 | 0.4036 | 0.8053 | 0.0002 | 0.394 |
| 92 | 7.77 | 0.1189 | 0.3530 | 0.7118 | 0.0001 | 0.451 |
| 93 | 7.91 | 0.1081 | 0.3207 | 0.6485 | 0.0001 | 0.496 |
| 94 | 7.95 | 0.1289 | 0.3860 | 0.7797 | 0.0001 | 0.412 |
| 95 | 8.03 | 0.1347 | 0.4009 | 0.8085 | 0.0002 | 0.397 |
| 96 | 8.07 | 0.1227 | 0.3542 | 0.7115 | 0.0001 | 0.449 |
| 97 | 8.17 | 0.1369 | 0.3887 | 0.7797 | 0.0003 | 0.409 |
| 98 | 8.23 | 0.1109 | 0.3143 | 0.6314 | 0.0000 | 0.506 |
| 99 | 8.32 | 0.1389 | 0.3917 | 0.7858 | 0.0011 | 0.405 |
| 100 | 8.38 | 0.1535 | 0.4288 | 0.8580 | 0.0001 | 0.371 |
| 101 | 8.48 | 0.1290 | 0.3643 | 0.7316 | 0.0006 | 0.436 |
| 102 | 8.52 | 0.1200 | 0.3411 | 0.6853 | 0.0001 | 0.467 |
| 103 | 8.61 | 0.1630 | 0.4451 | 0.8900 | 0.0001 | 0.357 |
| 104 | 8.65 | 0.1374 | 0.3645 | 0.7243 | 0.0004 | 0.436 |
| 105 | 8.69 | 0.1482 | 0.4041 | 0.8067 | 0.0003 | 0.394 |
| 106 | 8.76 | 0.1395 | 0.3874 | 0.7767 | 0.0003 | 0.410 |
| 107 | 8.79 | 0.1127 | 0.3142 | 0.6308 | 0.0005 | 0.506 |
| 108 | 8.87 | 0.1232 | 0.3518 | 0.7086 | 0.0002 | 0.452 |
| 109 | 8.93 | 0.1314 | 0.3701 | 0.7445 | 0.0000 | 0.430 |
| 110 | 9.01 | 0.1076 | 0.3019 | 0.6056 | 0.0001 | 0.527 |
| 111 | 9.11 | 0.1397 | 0.3890 | 0.7817 | 0.0009 | 0.408 |
| 112 | 9.23 | 0.1602 | 0.4480 | 0.8987 | 0.0005 | 0.355 |
| 113 | 9.26 | 0.1341 | 0.3768 | 0.7580 | 0.0007 | 0.422 |
| 114 | 9.37 | 0.1484 | 0.4266 | 0.8598 | 0.0000 | 0.373 |
| 115 | 9.48 | 0.1283 | 0.3636 | 0.7315 | 0.0001 | 0.438 |
| 116 | 9.58 | 0.1718 | 0.4735 | 0.9487 | 0.0002 | 0.336 |
| 117 | 9.74 | 0.1653 | 0.4420 | 0.8793 | 0.0001 | 0.360 |
| 118 | 9.93 | 0.1832 | 0.5126 | 1.0285 | 0.0001 | 0.310 |
| 119 | 10.09 | 0.1093 | 0.3131 | 0.6327 | 0.0075 | 0.496 |
| 120 | 10.23 | 0.2432 | 0.7050 | 1.4243 | 0.0000 | 0.226 |
| 121 | 10.46 | 0.1483 | 0.3968 | 0.7917 | 0.0000 | 0.401 |
| 122 | 10.71 | 0.1794 | 0.4746 | 0.9445 | 0.0066 | 0.331 |
| 123 | 11.11 | 0.1980 | 0.5311 | 1.0604 | 0.0000 | 0.300 |
| 124 | 11.24 | 0.2570 | 0.7242 | 1.4507 | 0.0000 | 0.220 |
| 125 | 11.79 | 0.1959 | 0.5598 | 1.1306 | 0.0002 | 0.284 |
| 126 | 11.90 | 0.1658 | 0.4619 | 0.9301 | 0.0013 | 0.344 |
| 127 | 12.64 | 0.1973 | 0.5398 | 1.0816 | 0.0021 | 0.294 |
| 128 | 12.88 | 0.1765 | 0.4906 | 0.9901 | 0.0001 | 0.324 |
| 129 | 12.96 | 0.1919 | 0.5127 | 1.0249 | 0.0002 | 0.310 |
| 130 | 13.27 | 0.2151 | 0.5681 | 1.1355 | 0.0004 | 0.280 |
| 131 | 13.41 | 0.2028 | 0.5179 | 1.0305 | 0.0000 | 0.307 |
| 132 | 13.52 | 0.2252 | 0.5793 | 1.1529 | 0.0000 | 0.275 |
| 133 | 13.61 | 0.1829 | 0.5236 | 1.0637 | 0.0002 | 0.304 |
| 134 | 13.83 | 0.2193 | 0.5441 | 1.0762 | 0.0002 | 0.292 |
| 135 | 13.92 | 0.2285 | 0.5605 | 1.1062 | 0.0009 | 0.283 |
| 136 | 14.18 | 0.2085 | 0.4893 | 0.9544 | 0.0011 | 0.325 |
| 137 | 14.37 | 0.2019 | 0.5022 | 0.9954 | 0.0001 | 0.317 |
| 138 | 14.45 | 0.2244 | 0.5456 | 1.0761 | 0.0000 | 0.292 |
| 139 | 14.48 | 0.2294 | 0.5622 | 1.1107 | 0.0000 | 0.283 |
| 140 | 14.63 | 0.1937 | 0.4774 | 0.9423 | 0.0006 | 0.333 |
| 141 | 14.80 | 0.2282 | 0.5451 | 1.0702 | 0.0018 | 0.291 |
| 142 | 14.90 | 0.2522 | 0.5947 | 1.1639 | 0.0003 | 0.268 |
| 143 | 14.93 | 0.1806 | 0.4541 | 0.9000 | 0.0002 | 0.350 |
| 144 | 15.18 | 0.1594 | 0.4019 | 0.7977 | 0.0000 | 0.396 |
| 145 | 15.32 | 0.2067 | 0.4869 | 0.9517 | 0.0000 | 0.327 |
| 146 | 15.37 | 0.2094 | 0.4624 | 0.8914 | 0.0002 | 0.344 |
| 147 | 15.62 | 0.1983 | 0.4700 | 0.9176 | 0.0000 | 0.339 |
| 148 | 15.84 | 0.1970 | 0.4888 | 0.9634 | 0.0000 | 0.326 |
| 149 | 15.96 | 0.1676 | 0.3803 | 0.7369 | 0.0019 | 0.416 |
| 150 | 16.14 | 0.1940 | 0.4495 | 0.8724 | 0.0001 | 0.354 |
| 151 | 16.31 | 0.1964 | 0.4880 | 0.9613 | 0.0001 | 0.326 |
| 152 | 16.58 | 0.1842 | 0.4513 | 0.8852 | 0.0002 | 0.353 |
| 153 | 16.67 | 0.1791 | 0.4491 | 0.8844 | 0.0000 | 0.354 |
| 154 | 16.75 | 0.1957 | 0.4330 | 0.8325 | 0.0000 | 0.368 |
| 155 | 18.15 | 0.3212 | 0.6294 | 1.1756 | 0.0000 | 0.253 |
| 156 | 18.53 | 0.3120 | 0.6107 | 1.1396 | 0.0002 | 0.260 |
| 157 | 18.80 | 0.3649 | 0.6778 | 1.2496 | 0.0000 | 0.235 |
| 158 | 19.04 | 0.3127 | 0.5802 | 1.0676 | 0.0001 | 0.274 |
| 159 | 19.24 | 0.2584 | 0.5073 | 0.9464 | 0.0000 | 0.314 |
| 160 | 19.49 | 0.3442 | 0.6438 | 1.1861 | 0.0000 | 0.247 |
| 161 | 19.64 | 0.3895 | 0.7043 | 1.2876 | 0.0001 | 0.226 |
| 162 | 19.80 | 0.0917 | 0.1917 | 0.3637 | 0.0000 | 0.830 |
| 163 | 19.90 | 0.2019 | 0.3821 | 0.7049 | 0.0000 | 0.417 |
| 164 | 20.09 | 0.5200 | 0.9129 | 1.6553 | 0.0002 | 0.174 |
| 165 | 20.57 | 0.0295 | 0.0719 | 0.1402 | 0.0000 | 2.21 |
| 166 | 20.69 | 0.0302 | 0.0795 | 0.1575 | 0.0000 | 2.00 |
| 167 | 20.82 | 0.0381 | 0.0940 | 0.1837 | 0.0000 | 1.69 |
| 168 | 20.99 | 0.0375 | 0.0863 | 0.1662 | 0.0000 | 1.84 |
| 169 | 21.77 | 0.0449 | 0.1031 | 0.1980 | 0.0000 | 1.54 |
| 170 | 21.87 | 0.0688 | 0.1332 | 0.2461 | 0.0000 | 1.19 |
| 171 | 21.96 | 0.0485 | 0.0937 | 0.1731 | 0.0000 | 1.70 |
| 172 | 22.70 | 0.0579 | 0.1079 | 0.1972 | 0.0000 | 1.47 |
| 173 | 22.94 | 0.0625 | 0.1242 | 0.2299 | 0.0000 | 1.28 |
| 174 | 23.17 | 0.0708 | 0.1342 | 0.2459 | 0.0000 | 1.19 |

Over the whole mesh at 300 K, with the branches numbered by frequency and the means weighted by heat capacity:

| Branch | Mean THz | Heat capacity (kJ/(m³ K)) | Mean speed (km/s) | Mean width (THz) | Particle conductivity (mW/(m K)) |
| --- | --- | --- | --- | --- | --- |
| 1 | 0.72 | 14.8 | 2.131 | 0.0740 | 337.1 |
| 2 | 0.85 | 16.0 | 1.332 | 0.0765 | 92.6 |
| 3 | 0.99 | 16.0 | 0.991 | 0.0952 | 18.0 |
| 4 | 1.10 | 16.2 | 0.747 | 0.1155 | 7.5 |
| 5 | 1.19 | 16.2 | 0.502 | 0.1005 | 2.9 |
| 6 | 1.26 | 16.1 | 0.488 | 0.0999 | 2.5 |
| 7 | 1.33 | 16.1 | 0.638 | 0.0968 | 5.1 |
| 8 | 1.42 | 16.1 | 0.527 | 0.0962 | 3.2 |
| 9 | 1.49 | 16.1 | 0.558 | 0.1032 | 3.3 |
| 10 | 1.57 | 16.1 | 0.521 | 0.1162 | 2.6 |
| 11 | 1.65 | 16.1 | 0.536 | 0.1134 | 3.1 |
| 12 | 1.75 | 16.1 | 0.429 | 0.1322 | 1.5 |
| 13 | 1.83 | 16.1 | 0.479 | 0.1530 | 1.8 |
| 14 | 1.90 | 16.1 | 0.408 | 0.1633 | 1.2 |
| 15 | 1.97 | 16.1 | 0.509 | 0.1662 | 1.7 |
| 16 | 2.05 | 16.1 | 0.516 | 0.1663 | 1.8 |
| 17 | 2.12 | 16.0 | 0.412 | 0.1753 | 1.0 |
| 18 | 2.19 | 16.0 | 0.372 | 0.1777 | 0.8 |
| 19 | 2.25 | 16.0 | 0.405 | 0.1872 | 1.0 |
| 20 | 2.31 | 16.0 | 0.343 | 0.1885 | 0.7 |
| 21 | 2.36 | 16.0 | 0.399 | 0.2016 | 0.9 |
| 22 | 2.43 | 16.0 | 0.471 | 0.2027 | 1.2 |
| 23 | 2.50 | 16.0 | 0.499 | 0.2190 | 1.2 |
| 24 | 2.57 | 16.0 | 0.444 | 0.2173 | 1.0 |
| 25 | 2.65 | 16.0 | 0.428 | 0.2218 | 0.9 |
| 26 | 2.72 | 15.9 | 0.462 | 0.2376 | 0.9 |
| 27 | 2.80 | 15.9 | 0.445 | 0.2616 | 0.8 |
| 28 | 2.88 | 15.9 | 0.440 | 0.2750 | 0.8 |
| 29 | 2.96 | 15.9 | 0.446 | 0.2573 | 0.8 |
| 30 | 3.04 | 15.9 | 0.377 | 0.2640 | 0.6 |
| 31 | 3.12 | 15.9 | 0.388 | 0.2636 | 0.6 |
| 32 | 3.22 | 15.8 | 0.435 | 0.2725 | 0.7 |
| 33 | 3.30 | 15.8 | 0.334 | 0.2798 | 0.4 |
| 34 | 3.38 | 15.8 | 0.343 | 0.2982 | 0.4 |
| 35 | 3.45 | 15.8 | 0.257 | 0.2850 | 0.2 |
| 36 | 3.53 | 15.8 | 0.315 | 0.2847 | 0.3 |
| 37 | 3.60 | 15.8 | 0.292 | 0.2918 | 0.3 |
| 38 | 3.67 | 15.7 | 0.302 | 0.2946 | 0.3 |
| 39 | 3.76 | 15.7 | 0.304 | 0.2719 | 0.3 |
| 40 | 3.84 | 15.7 | 0.320 | 0.2932 | 0.4 |
| 41 | 3.93 | 15.7 | 0.290 | 0.3189 | 0.3 |
| 42 | 4.01 | 15.7 | 0.360 | 0.3003 | 0.4 |
| 43 | 4.08 | 15.6 | 0.267 | 0.3241 | 0.2 |
| 44 | 4.16 | 15.6 | 0.326 | 0.3239 | 0.3 |
| 45 | 4.25 | 15.6 | 0.332 | 0.3399 | 0.3 |
| 46 | 4.32 | 15.6 | 0.271 | 0.3335 | 0.2 |
| 47 | 4.39 | 15.6 | 0.274 | 0.3244 | 0.2 |
| 48 | 4.45 | 15.5 | 0.274 | 0.3206 | 0.2 |
| 49 | 4.53 | 15.5 | 0.272 | 0.3201 | 0.2 |
| 50 | 4.60 | 15.5 | 0.300 | 0.3253 | 0.3 |
| 51 | 4.68 | 15.5 | 0.297 | 0.3148 | 0.3 |
| 52 | 4.76 | 15.4 | 0.193 | 0.3131 | 0.1 |
| 53 | 4.84 | 15.4 | 0.254 | 0.3114 | 0.2 |
| 54 | 4.90 | 15.4 | 0.244 | 0.3173 | 0.2 |
| 55 | 4.97 | 15.4 | 0.271 | 0.3179 | 0.2 |
| 56 | 5.02 | 15.4 | 0.202 | 0.3261 | 0.1 |
| 57 | 5.10 | 15.3 | 0.259 | 0.3091 | 0.2 |
| 58 | 5.15 | 15.3 | 0.258 | 0.3041 | 0.2 |
| 59 | 5.22 | 15.3 | 0.271 | 0.3253 | 0.2 |
| 60 | 5.29 | 15.3 | 0.216 | 0.3243 | 0.2 |
| 61 | 5.35 | 15.2 | 0.257 | 0.3354 | 0.2 |
| 62 | 5.42 | 15.2 | 0.263 | 0.3289 | 0.2 |
| 63 | 5.48 | 15.2 | 0.187 | 0.3271 | 0.1 |
| 64 | 5.56 | 15.2 | 0.252 | 0.3254 | 0.2 |
| 65 | 5.62 | 15.2 | 0.217 | 0.3272 | 0.2 |
| 66 | 5.69 | 15.1 | 0.243 | 0.3217 | 0.2 |
| 67 | 5.76 | 15.1 | 0.273 | 0.3380 | 0.2 |
| 68 | 5.84 | 15.1 | 0.221 | 0.3457 | 0.1 |
| 69 | 5.93 | 15.0 | 0.245 | 0.3228 | 0.2 |
| 70 | 6.01 | 15.0 | 0.196 | 0.3524 | 0.1 |
| 71 | 6.09 | 15.0 | 0.253 | 0.3490 | 0.2 |
| 72 | 6.17 | 14.9 | 0.202 | 0.3545 | 0.1 |
| 73 | 6.25 | 14.9 | 0.197 | 0.3298 | 0.1 |
| 74 | 6.36 | 14.9 | 0.302 | 0.3108 | 0.3 |
| 75 | 6.45 | 14.8 | 0.323 | 0.3237 | 0.3 |
| 76 | 6.54 | 14.8 | 0.316 | 0.3369 | 0.4 |
| 77 | 6.63 | 14.8 | 0.237 | 0.3255 | 0.2 |
| 78 | 6.71 | 14.7 | 0.234 | 0.3308 | 0.2 |
| 79 | 6.77 | 14.7 | 0.250 | 0.3714 | 0.2 |
| 80 | 6.83 | 14.7 | 0.262 | 0.3543 | 0.2 |
| 81 | 6.89 | 14.7 | 0.276 | 0.3263 | 0.2 |
| 82 | 6.95 | 14.6 | 0.257 | 0.3331 | 0.2 |
| 83 | 7.03 | 14.6 | 0.284 | 0.3381 | 0.2 |
| 84 | 7.09 | 14.6 | 0.212 | 0.3224 | 0.1 |
| 85 | 7.17 | 14.5 | 0.258 | 0.3319 | 0.2 |
| 86 | 7.27 | 14.5 | 0.290 | 0.3243 | 0.2 |
| 87 | 7.36 | 14.5 | 0.298 | 0.3267 | 0.2 |
| 88 | 7.44 | 14.4 | 0.214 | 0.3219 | 0.1 |
| 89 | 7.51 | 14.4 | 0.287 | 0.3344 | 0.2 |
| 90 | 7.61 | 14.3 | 0.244 | 0.3436 | 0.2 |
| 91 | 7.69 | 14.3 | 0.217 | 0.3887 | 0.1 |
| 92 | 7.77 | 14.3 | 0.219 | 0.3746 | 0.1 |
| 93 | 7.86 | 14.2 | 0.275 | 0.3715 | 0.2 |
| 94 | 7.94 | 14.2 | 0.209 | 0.3774 | 0.1 |
| 95 | 7.99 | 14.2 | 0.201 | 0.3644 | 0.1 |
| 96 | 8.06 | 14.1 | 0.225 | 0.3465 | 0.1 |
| 97 | 8.13 | 14.1 | 0.213 | 0.3761 | 0.1 |
| 98 | 8.21 | 14.1 | 0.302 | 0.3816 | 0.2 |
| 99 | 8.28 | 14.0 | 0.233 | 0.3755 | 0.1 |
| 100 | 8.35 | 14.0 | 0.237 | 0.3849 | 0.1 |
| 101 | 8.41 | 14.0 | 0.256 | 0.3775 | 0.1 |
| 102 | 8.48 | 13.9 | 0.209 | 0.3807 | 0.1 |
| 103 | 8.54 | 13.9 | 0.206 | 0.3812 | 0.1 |
| 104 | 8.60 | 13.9 | 0.233 | 0.3845 | 0.1 |
| 105 | 8.65 | 13.8 | 0.203 | 0.3883 | 0.1 |
| 106 | 8.71 | 13.8 | 0.167 | 0.3836 | 0.1 |
| 107 | 8.80 | 13.8 | 0.194 | 0.3779 | 0.1 |
| 108 | 8.89 | 13.7 | 0.174 | 0.3735 | 0.1 |
| 109 | 8.97 | 13.7 | 0.192 | 0.3939 | 0.1 |
| 110 | 9.06 | 13.6 | 0.238 | 0.4071 | 0.1 |
| 111 | 9.14 | 13.6 | 0.221 | 0.3970 | 0.1 |
| 112 | 9.24 | 13.5 | 0.174 | 0.4263 | 0.1 |
| 113 | 9.31 | 13.5 | 0.135 | 0.4914 | 0.0 |
| 114 | 9.44 | 13.4 | 0.294 | 0.4259 | 0.2 |
| 115 | 9.57 | 13.4 | 0.272 | 0.4100 | 0.2 |
| 116 | 9.72 | 13.3 | 0.299 | 0.3941 | 0.2 |
| 117 | 9.90 | 13.2 | 0.275 | 0.4507 | 0.1 |
| 118 | 10.01 | 13.1 | 0.185 | 0.4613 | 0.1 |
| 119 | 10.17 | 13.1 | 0.227 | 0.4727 | 0.1 |
| 120 | 10.32 | 13.0 | 0.180 | 0.6528 | 0.0 |
| 121 | 10.62 | 12.8 | 0.367 | 0.4662 | 0.2 |
| 122 | 10.79 | 12.7 | 0.322 | 0.4779 | 0.2 |
| 123 | 11.19 | 12.5 | 0.115 | 0.6625 | 0.0 |
| 124 | 11.36 | 12.4 | 0.309 | 0.6071 | 0.2 |
| 125 | 11.69 | 12.2 | 0.224 | 0.5827 | 0.1 |
| 126 | 12.11 | 12.0 | 0.487 | 0.4554 | 0.4 |
| 127 | 12.61 | 11.7 | 0.186 | 0.5338 | 0.0 |
| 128 | 12.83 | 11.5 | 0.303 | 0.5270 | 0.1 |
| 129 | 12.96 | 11.5 | 0.251 | 0.5415 | 0.1 |
| 130 | 13.21 | 11.3 | 0.170 | 0.5539 | 0.0 |
| 131 | 13.47 | 11.2 | 0.206 | 0.5460 | 0.1 |
| 132 | 13.61 | 11.1 | 0.260 | 0.5774 | 0.1 |
| 133 | 13.75 | 11.0 | 0.324 | 0.5494 | 0.1 |
| 134 | 13.92 | 10.9 | 0.261 | 0.5122 | 0.1 |
| 135 | 14.11 | 10.8 | 0.408 | 0.5313 | 0.2 |
| 136 | 14.27 | 10.7 | 0.364 | 0.5098 | 0.2 |
| 137 | 14.40 | 10.6 | 0.317 | 0.5084 | 0.2 |
| 138 | 14.55 | 10.5 | 0.252 | 0.5159 | 0.1 |
| 139 | 14.65 | 10.4 | 0.307 | 0.5091 | 0.1 |
| 140 | 14.75 | 10.4 | 0.285 | 0.4913 | 0.1 |
| 141 | 14.86 | 10.3 | 0.283 | 0.5177 | 0.1 |
| 142 | 14.98 | 10.3 | 0.351 | 0.5347 | 0.2 |
| 143 | 15.11 | 10.2 | 0.373 | 0.5258 | 0.2 |
| 144 | 15.25 | 10.1 | 0.343 | 0.4948 | 0.2 |
| 145 | 15.44 | 10.0 | 0.310 | 0.4550 | 0.2 |
| 146 | 15.61 | 9.9 | 0.416 | 0.4568 | 0.3 |
| 147 | 15.76 | 9.8 | 0.366 | 0.4635 | 0.2 |
| 148 | 15.91 | 9.7 | 0.314 | 0.4335 | 0.2 |
| 149 | 16.06 | 9.6 | 0.350 | 0.4456 | 0.2 |
| 150 | 16.25 | 9.5 | 0.371 | 0.4668 | 0.2 |
| 151 | 16.39 | 9.4 | 0.446 | 0.4634 | 0.3 |
| 152 | 16.53 | 9.3 | 0.306 | 0.4765 | 0.1 |
| 153 | 16.78 | 9.2 | 0.537 | 0.4971 | 0.3 |
| 154 | 17.31 | 8.9 | 1.188 | 0.4968 | 2.0 |
| 155 | 18.23 | 8.3 | 0.512 | 0.6458 | 0.3 |
| 156 | 18.48 | 8.2 | 0.662 | 0.6501 | 0.4 |
| 157 | 18.65 | 8.1 | 0.574 | 0.6728 | 0.3 |
| 158 | 18.84 | 8.0 | 0.507 | 0.5699 | 0.2 |
| 159 | 19.02 | 7.9 | 0.507 | 0.6032 | 0.2 |
| 160 | 19.22 | 7.8 | 0.543 | 0.6117 | 0.3 |
| 161 | 19.44 | 7.7 | 0.325 | 0.4145 | 0.1 |
| 162 | 19.63 | 7.6 | 0.515 | 0.3447 | 0.3 |
| 163 | 19.93 | 7.4 | 0.408 | 0.6954 | 0.2 |
| 164 | 20.19 | 7.2 | 0.416 | 0.3912 | 0.3 |
| 165 | 20.62 | 7.0 | 0.118 | 0.0742 | 0.1 |
| 166 | 20.92 | 6.9 | 0.260 | 0.0821 | 0.5 |
| 167 | 21.08 | 6.8 | 0.335 | 0.0877 | 0.7 |
| 168 | 21.49 | 6.6 | 0.654 | 0.1041 | 2.7 |
| 169 | 21.74 | 6.4 | 0.185 | 0.0905 | 0.2 |
| 170 | 21.89 | 6.4 | 0.198 | 0.1330 | 0.1 |
| 171 | 22.05 | 6.3 | 0.305 | 0.1022 | 0.4 |
| 172 | 22.70 | 6.0 | 0.140 | 0.1050 | 0.1 |
| 173 | 22.85 | 5.9 | 0.234 | 0.1056 | 0.2 |
| 174 | 23.08 | 5.8 | 0.168 | 0.1317 | 0.1 |

The heat capacity comes to 2.31 MJ/(m³ K), and the last column to 0.532 W/(m K). The mean mode moves at 0.34 km/s and has a width of 0.34 THz, against a mean spacing between branches of 23.17/174 = 0.13 THz. Weighted by the particle conductivity, the median speed is 6.58 km/s, the median lifetime 4.9 ps and the median mean free path 37 nm.

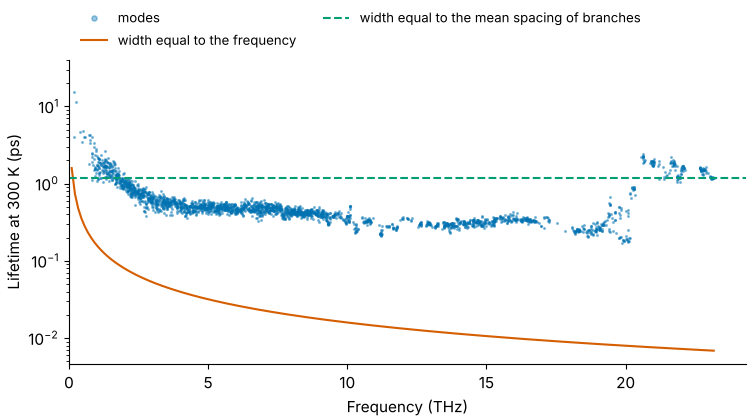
The lifetimes at 300 K of 2,500 modes of F3, picked at random from the mesh's distinct wave vectors. Modes below the dashed line overlap their neighbours, as do some above it where branches crowd. Below the solid line a mode would hardly oscillate, and none of those drawn lies there.

#### The conductivity

Conductivities are in W/(m K). x, y and z are the Cartesian axes in which the conventional cell's unit vectors are a = (1.000, 0.000, 0.000), b = (0.062, 0.998, 0.001), c = (0.069, 0.034, 0.997).

| T (K) | xx | yy | zz | yz | xz | xy | Mean as particles | Mean between branches | Mean in total | Width ÷ frequency, capped at 100%, mean by heat capacity |
| --- | --- | --- | --- | --- | --- | --- | --- | --- | --- | --- |
| 50 | 6.242 | 3.677 | 2.082 | −0.304 | 1.591 | 1.614 | 3.919 | 0.082 | 4.001 | 1.0% |
| 100 | 2.903 | 1.811 | 1.040 | −0.133 | 0.670 | 0.667 | 1.675 | 0.244 | 1.918 | 2.1% |
| 150 | 2.082 | 1.388 | 0.830 | −0.088 | 0.431 | 0.414 | 1.074 | 0.359 | 1.434 | 3.1% |
| 200 | 1.728 | 1.219 | 0.766 | −0.067 | 0.321 | 0.299 | 0.797 | 0.440 | 1.238 | 4.0% |
| 300 | 1.408 | 1.079 | 0.741 | −0.048 | 0.216 | 0.192 | 0.532 | 0.544 | 1.076 | 5.8% |
| 400 | 1.255 | 1.018 | 0.746 | −0.038 | 0.165 | 0.142 | 0.401 | 0.606 | 1.006 | 7.5% |
| 500 | 1.164 | 0.983 | 0.757 | −0.033 | 0.134 | 0.113 | 0.322 | 0.646 | 0.968 | 9.3% |
| 600 | 1.104 | 0.960 | 0.767 | −0.029 | 0.113 | 0.095 | 0.269 | 0.675 | 0.944 | 11.0% |
| 750 | 1.045 | 0.938 | 0.781 | −0.026 | 0.092 | 0.077 | 0.215 | 0.706 | 0.921 | 13.7% |
| 900 | 1.006 | 0.923 | 0.793 | −0.023 | 0.078 | 0.065 | 0.180 | 0.728 | 0.907 | 16.3% |

At 300 K the principal values are 0.651, 1.04 and 1.54, and the terms between branches give 51% of the mean. From 300 to 600 K the mean goes as T to the power −0.19, where particles with a classical heat capacity would give −1. The value at 50 K hangs on few modes, and is the least sure.

With the heat capacity C, the mean conductivity gives the diffusivity κ/C, which sets how fast a change of temperature spreads, and the effusivity √(κC), which sets how much heat a surface takes up.

| T (K) | κ (W/(m K)) | C (MJ/(m³ K)) | Diffusivity (mm²/s) | Effusivity (W √s/(m² K)) |
| --- | --- | --- | --- | --- |
| 100 | 1.92 | 1.19 | 1.61 | 1510 |
| 300 | 1.08 | 2.31 | 0.466 | 1580 |
| 600 | 0.944 | 2.66 | 0.355 | 1580 |

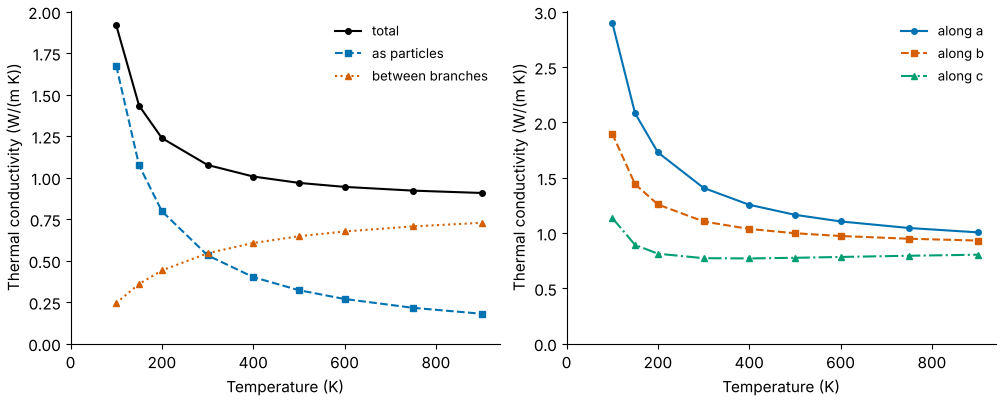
The lattice's thermal conductivity of F3, from the first run (on a mesh, with Lorentzian lines), as the mean over directions with its two parts (left), and in total along the conventional cell's axes (right).

#### Which phonons carry it

| Frequency (THz) | Particle conductivity at 300 K (mW/(m K)) |
| --- | --- |
| 0.00 to 1.16 | 456.3 |
| 1.16 to 2.32 | 32.9 |
| 2.32 to 3.48 | 11.5 |
| 3.48 to 4.64 | 4.5 |
| 4.64 to 5.80 | 3.3 |
| 5.80 to 6.95 | 2.9 |
| 6.95 to 8.11 | 2.5 |
| 8.11 to 9.27 | 1.8 |
| 9.27 to 10.43 | 0.9 |
| 10.43 to 11.59 | 0.6 |
| 11.59 to 12.75 | 0.6 |
| 12.75 to 13.91 | 0.6 |
| 13.91 to 15.07 | 1.3 |
| 15.07 to 16.23 | 1.4 |
| 16.23 to 17.39 | 1.5 |
| 17.39 to 18.54 | 2.0 |
| 18.54 to 19.70 | 1.4 |
| 19.70 to 20.86 | 0.8 |
| 20.86 to 22.02 | 4.2 |
| 22.02 to 23.18 | 0.6 |

| Mean free path up to (nm) | Share of the particle conductivity |
| --- | --- |
| 0.12 | 0.9% |
| 0.24 | 3.7% |
| 0.48 | 6.8% |
| 0.96 | 10.6% |
| 1.9 | 14.5% |
| 3.9 | 17.6% |
| 7.7 | 22.2% |
| 15 | 31.2% |
| 31 | 39.9% |
| 62 | 68.6% |

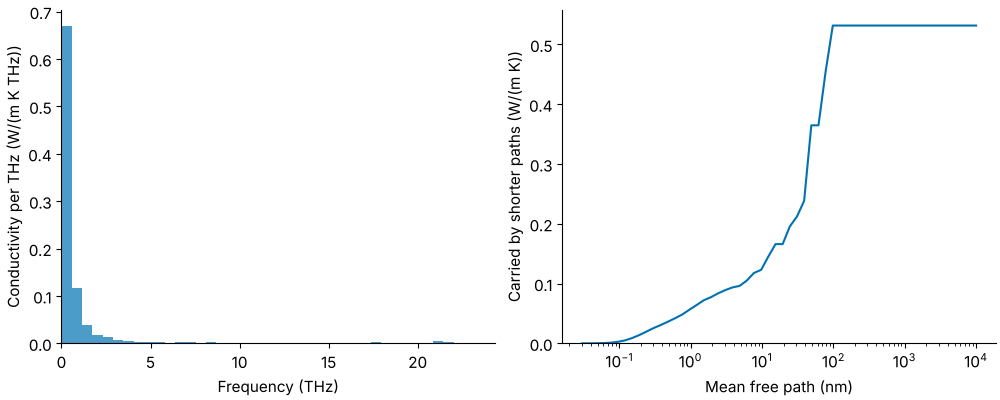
Which phonons of F3 carry the particle part of the conductivity at 300 K, by frequency (left) and accumulated over mean free path (right). Half of it comes from under 0.3 THz, and half from paths shorter than 37 nm.

Walls a distance L apart add a rate of about v/L to each mode. This is the mean conductivity with them, taking the terms between branches as unchanged, beside that of an isotopically pure crystal.

| T (K) | Large crystal | L = 10 nm | L = 30 nm | L = 100 nm | L = 1,000 nm | No isotopes |
| --- | --- | --- | --- | --- | --- | --- |
| 100 | 1.92 | 0.549 | 0.760 | 1.11 | 1.73 | 1.92 |
| 300 | 1.08 | 0.730 | 0.827 | 0.944 | 1.06 | 1.08 |
| 600 | 0.944 | 0.802 | 0.856 | 0.905 | 0.939 | 0.944 |

#### Convergence

At 300 K, as means over directions in W/(m K):

| Run | Wave vectors | Range of the constants (Å) | As particles | Between branches | Total |
| --- | --- | --- | --- | --- | --- |
| Main | 84 | 5.37 | 0.532 | 0.544 | 1.076 |
| Coarser mesh | 30 | 5.37 | 0.253 | 0.539 | 0.792 |
| Coarser mesh and shorter range | 30 | 4.40 | 0.237 | 0.544 | 0.781 |

The runs' differences give an error bar on the mean at 300 K. Where the finer mesh gives more, what a mesh misses is taken to go as its spacing.

| Source | Arithmetic | Change (W/(m K)) |
| --- | --- | --- |
| Mesh, carried on to an endless one | (1.076 − 0.792)/(∛(84/30) − 1) | 0.694 |
| Range of the constants | 0.781 − 0.792 | −0.011 |

The root of the sum of their squares is 0.694 W/(m K).

A finite mesh misses the longest sound waves, and relaxation times treat collisions that keep the crystal momentum as if they resisted the flow. Both tend to make the value too low, and leaving out four-phonon scattering and defects makes it too high.

### The polymorph's values

At 300 K the mean is 1.1 ± 0.7 W/(m K). That bar is the mean's alone, and covers the mesh and the range of the third-order constants, but those constants weren't tested against DFT for F3. It doesn't cover the harmonic supercell's size, four-phonon scattering, the shift of frequencies with temperature or defects, which may matter more.

At 300 K F3 conducts 1.41, 1.10 and 0.772 W/(m K) along its conventional axes a, b and c. Half of its particle part comes from mean free paths under 37 nm, and grains of 30 nm would bring the mean down to 0.827 W/(m K).

The formula for the coherence counts beating within one layer, chain or molecular unit as flow, even where no force joins that unit to the next. So it can overstate the conductivity across weak bonds, and with it the mean, which the bar doesn't cover. In F3 a coarser mesh changes the value at 300 K by −26%, so it isn't converged to better than that. In F3 a single mode and its images carry 17% of the particle part, which a finer mesh may change. With the force constants interpolated between the supercell's own wave vectors, F3 has imaginary modes down to 0.70i THz, which are left out of any sum that meets them. At q = (−1/9, 1/9, 1/3) in the conventional cell's reciprocal axes, interpolation gives 0.70i THz, and a supercell that holds that wave vector gives 0.50 THz. So that mode is an artefact of the interpolation. False softness tends to overstate the atoms' thermal motion, and makes other values that hang on the lowest modes less sure. In F3 43% of the rms force at 300 K isn't harmonic, so its values at that temperature and above are rough. No separate long-range electric term is added to the phonons, so the splitting of longitudinal from transverse optical modes is missing at Γ and rough near it. The values are for a perfect crystal, and assume that the phase survives at each temperature.



Further known sources of error: the mesh of k-points or wave vectors.

## Inelastic neutron scattering of polymorph F3

The phonons here are calculated in the learned interatomic potential that was used for the structure search.

A neutron that creates a phonon loses that phonon's energy, so the scattering at each momentum transfer Q maps the spectrum. For one mode of angular frequency ω and eigenvector e, the strength is |Σ b·exp(−Q·U·Q/2)·(Q·e)/√m|²·(n + 1)·ħ/(2ω). Σ runs over the primitive cell's N atoms, b is the natural element's coherent scattering length in pymatgen's table, U the atom's mean square displacement, m its mass and n the mode's occupation. The dynamical matrix is taken at Q with the atoms' positions in its phases, so e already holds the phase factor through which the atoms interfere. S(Q, E) is the sum of the strengths in an energy bin, averaged over the directions of Q, and divided by N and by the bin's width. Modes under 0.1 THz are left out.

Polymorph F3's values are those of ordering F3-1 (P1, 58 atoms) alone. It stands for 100% of the weight at 300 K, which is its own and that of any other orderings that weren't calculated and are assigned to it. It is periodic, so disorder among the sites isn't included.

### Polymorph F3

The phonons are the learned potential's, from a supercell of 2726 atoms. In each of 40 shells of Q, 0.25 1/Å thick, 100 vectors were drawn at random. The table gives S(Q, E) in thousandths of fm² per meV and atom, averaged over ranges of Q in 1/Å. Empty rows are skipped. Below the optical modes the scattering comes from few of the vectors, and is the least sure. Warming fills the low modes, but its thermal factor also weakens every one-phonon line, so the warm spectrum can lie under the cold one at high energies.

| Energy (meV) | 20 K, Q 0 to 2 | 20 K, Q 2 to 4 | 20 K, Q 4 to 6 | 20 K, Q 6 to 8 | 20 K, Q 8 to 10 | 300 K, Q 2 to 10 |
| --- | --- | --- | --- | --- | --- | --- |
| 0.0 to 2.5 | 1.4 | 18.3 | 30.4 | 67.4 | 107.4 | 268.3 |
| 2.5 to 5.0 | 3.8 | 48.5 | 118.6 | 207.1 | 275.9 | 375.0 |
| 5.0 to 7.5 | 4.0 | 55.5 | 133.8 | 231.9 | 316.3 | 314.6 |
| 7.5 to 10.0 | 3.3 | 53.2 | 129.0 | 215.5 | 301.1 | 224.4 |
| 10.0 to 12.5 | 2.4 | 39.7 | 94.9 | 165.6 | 213.4 | 145.5 |
| 12.5 to 15.0 | 2.0 | 31.4 | 76.0 | 130.7 | 173.0 | 102.1 |
| 15.0 to 17.4 | 1.8 | 26.6 | 62.5 | 109.7 | 145.1 | 79.0 |
| 17.4 to 19.9 | 2.0 | 25.6 | 60.9 | 104.6 | 142.5 | 67.9 |
| 19.9 to 22.4 | 2.7 | 24.5 | 61.6 | 104.5 | 142.7 | 62.6 |
| 22.4 to 24.9 | 2.4 | 19.7 | 49.2 | 84.5 | 117.8 | 48.9 |
| 24.9 to 27.4 | 1.9 | 15.2 | 37.4 | 65.2 | 89.4 | 35.5 |
| 27.4 to 29.9 | 2.4 | 18.0 | 43.4 | 74.2 | 101.8 | 36.2 |
| 29.9 to 32.4 | 2.3 | 14.0 | 33.4 | 55.8 | 81.6 | 26.8 |
| 32.4 to 34.9 | 3.1 | 15.7 | 38.5 | 66.8 | 94.4 | 29.8 |
| 34.9 to 37.4 | 3.2 | 14.8 | 35.6 | 62.7 | 90.4 | 28.9 |
| 37.4 to 39.9 | 1.8 | 8.8 | 21.3 | 38.5 | 54.7 | 18.8 |
| 39.9 to 42.4 | 1.2 | 5.8 | 13.6 | 25.5 | 35.7 | 11.9 |
| 42.4 to 44.9 | 0.7 | 3.8 | 9.2 | 16.9 | 25.9 | 8.5 |
| 44.9 to 47.3 | 0.5 | 2.4 | 6.5 | 12.4 | 17.1 | 5.7 |
| 47.3 to 49.8 | 0.4 | 2.3 | 6.1 | 11.6 | 16.5 | 6.2 |
| 49.8 to 52.3 | 0.3 | 1.9 | 5.1 | 8.8 | 12.9 | 4.7 |
| 52.3 to 54.8 | 0.4 | 3.7 | 10.0 | 16.4 | 24.1 | 8.3 |
| 54.8 to 57.3 | 0.5 | 4.0 | 11.2 | 19.0 | 26.7 | 9.3 |
| 57.3 to 59.8 | 0.6 | 3.8 | 10.7 | 19.2 | 27.8 | 9.5 |
| 59.8 to 62.3 | 0.9 | 5.7 | 16.3 | 27.4 | 40.8 | 13.4 |
| 62.3 to 64.8 | 0.7 | 3.8 | 10.7 | 18.3 | 26.1 | 8.7 |
| 64.8 to 67.3 | 0.8 | 3.6 | 10.5 | 17.4 | 25.3 | 8.4 |
| 67.3 to 69.8 | 0.6 | 2.9 | 8.2 | 13.5 | 20.7 | 6.4 |
| 69.8 to 72.3 | 0.2 | 0.8 | 2.2 | 4.1 | 6.3 | 1.8 |
| 72.3 to 74.8 | 0.1 | 0.3 | 0.8 | 1.2 | 2.0 | 0.6 |
| 74.8 to 77.2 | 0.6 | 2.4 | 5.8 | 10.2 | 15.6 | 4.9 |
| 77.2 to 79.7 | 0.7 | 2.6 | 6.3 | 11.5 | 18.0 | 5.4 |
| 79.7 to 82.2 | 0.6 | 2.2 | 5.9 | 10.6 | 14.7 | 4.2 |
| 82.2 to 84.7 | 0.3 | 1.3 | 3.3 | 5.5 | 9.0 | 2.2 |
| 84.7 to 87.2 | 0.2 | 1.9 | 4.9 | 8.6 | 12.4 | 2.7 |
| 87.2 to 89.7 | 0.2 | 1.2 | 3.0 | 4.9 | 7.0 | 1.6 |
| 89.7 to 92.2 | 0.5 | 2.1 | 5.3 | 9.3 | 14.0 | 2.9 |
| 92.2 to 94.7 | 0.4 | 1.3 | 3.2 | 5.7 | 8.5 | 1.9 |
| 94.7 to 97.2 | 0.3 | 0.9 | 2.1 | 3.7 | 5.7 | 1.2 |

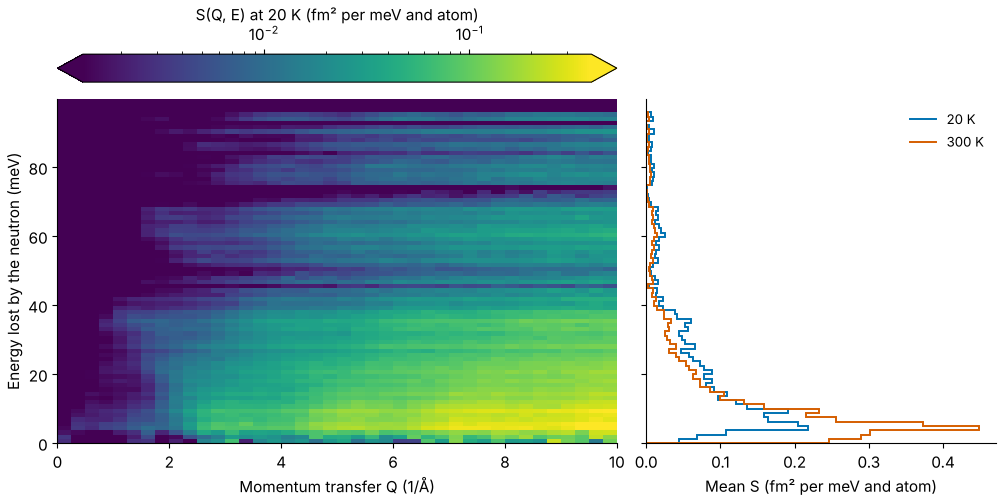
The coherent one-phonon scattering by a powder of F3 at 20 K (left, on a logarithmic scale), and its mean over Q from 2 to 10 1/Å at two temperatures (right). The speckle comes from sampling 100 vectors in each shell of Q.

These are the peaks of the mean spectrum at 20 K. A peak is a bin, 1.25 meV wide, that stands over three combined standard errors above the dip between it and any higher one. The search starts after the first bin that lies wholly above 0.1 THz, and at most the ten highest are listed.

| Energy (meV) | THz | S (fm² per meV and atom) | Standard error of S over ten batches of directions |
| --- | --- | --- | --- |
| 4.4 | 1.05 | 0.2176 | ±0.0027 |
| 9.3 | 2.26 | 0.1905 | ±0.0023 |
| 14.3 | 3.46 | 0.1093 | ±0.0010 |
| 18.1 | 4.37 | 0.0884 | ±0.0005 |
| 20.6 | 4.97 | 0.0887 | ±0.0009 |
| 28.0 | 6.78 | 0.0657 | ±0.0005 |
| 33.0 | 7.98 | 0.0556 | ±0.0007 |
| 35.5 | 8.59 | 0.0606 | ±0.0004 |
| 41.7 | 10.09 | 0.0225 | ±0.0003 |
| 60.4 | 14.61 | 0.0248 | ±0.0004 |

### Limits

As a test, six supercells were drawn from the harmonic phonons' own distribution of displacements, with zero-point motion. This is the rms force that the harmonic constants miss in them, as a share of the whole, at the first of 100, 300 and 600 K where it passes 40%. The test's supercell is smaller than the phonons', and has harmonic constants of its own. A large share need not shift an element's mean frequency much.

| T (K) | All atoms of F3 | F | Zr | In | Ta |
| --- | --- | --- | --- | --- | --- |
| 300 | 43% | 46% | 26% | 32% | 45% |

The bars cover the sampling alone. Incoherent scattering, absorption, scattering by several phonons and the modes' widths are left out, as is which Q and E an instrument can reach. With the force constants interpolated between the supercell's own wave vectors, F3 has imaginary modes down to 0.70i THz, which are left out of any sum that meets them. At q = (−1/9, 1/9, 1/3) in the conventional cell's reciprocal axes, interpolation gives 0.70i THz, and a supercell that holds that wave vector gives 0.50 THz. So that mode is an artefact of the interpolation. False softness tends to overstate the atoms' thermal motion, and makes other values that hang on the lowest modes less sure. In F3 43% of the rms force at 300 K isn't harmonic, so its values at that temperature and above are rough. No separate long-range electric term is added to the phonons, so the splitting of longitudinal from transverse optical modes is missing at Γ and rough near it. Neutrons are strongly absorbed by natural In, and that absorption is left out.

## Local structure and the atoms' vibrations of polymorph F3

The phonons here are calculated in the learned interatomic potential that was used for the structure search.

Total scattering and X-ray absorption fine structure see distances between atoms, blurred by vibration. Neighbours tend to move together, so the blur is less than their separate motions would give. For two atoms joined by the unit vector d, the mean square relative displacement is σ² = d·U₁·d + d·U₂·d − 2⟨(d·u₁)(d·u₂)⟩, where U is an atom's own mean square displacement and the last term is summed over all the phonons with their phases.

Polymorph F3's values are those of ordering F3-1 (P1, 58 atoms) alone. It stands for 100% of the weight at 300 K, which is its own and that of any other orderings that weren't calculated and are assigned to it. It is periodic, so disorder among the sites isn't included.

### Polymorph F3

The phonons are the learned potential's, from a supercell of 2726 atoms and a mesh of 12×6×4 wave vectors. Distances are those of its static structure, with no thermal expansion.

#### Near contacts

Each row is a set of contacts that symmetry makes equal, in the first shell of its two elements. Two elements are listed if their shortest distance is within 1.25 times the larger of their nearest-neighbour distances. A shell ends at the widest gap in their distances that begins within 1.35 times the shortest. σ² is in Å². The last column is the share of the two atoms' separate motion at 300 K that their moving together removes.

| Pair | Length (Å) | In the primitive cell | σ² at 20 K | σ² at 100 K | σ² at 200 K | σ² at 300 K | σ² at 450 K | σ² at 600 K | Correlation |
| --- | --- | --- | --- | --- | --- | --- | --- | --- | --- |
| Zr–F | 1.996 | 1 | 0.0022 | 0.0023 | 0.0026 | 0.0031 | 0.0040 | 0.0050 | 81% |
| Zr–F | 2.025 | 1 | 0.0021 | 0.0022 | 0.0025 | 0.0029 | 0.0037 | 0.0047 | 82% |
| Zr–F | 2.036 | 1 | 0.0023 | 0.0024 | 0.0027 | 0.0032 | 0.0041 | 0.0052 | 80% |
| Zr–F | 2.043 | 1 | 0.0021 | 0.0022 | 0.0025 | 0.0029 | 0.0038 | 0.0047 | 84% |
| Zr–F | 2.045 | 1 | 0.0023 | 0.0024 | 0.0027 | 0.0032 | 0.0041 | 0.0052 | 84% |
| Zr–F | 2.052 | 1 | 0.0023 | 0.0023 | 0.0026 | 0.0031 | 0.0040 | 0.0050 | 81% |
| Zr–F | 2.068 | 1 | 0.0023 | 0.0023 | 0.0026 | 0.0032 | 0.0041 | 0.0052 | 78% |
| Zr–F | 2.072 | 1 | 0.0026 | 0.0027 | 0.0031 | 0.0038 | 0.0050 | 0.0064 | 79% |
| Zr–F | 2.077 | 1 | 0.0024 | 0.0025 | 0.0028 | 0.0034 | 0.0045 | 0.0057 | 82% |
| Zr–F | 2.093 | 1 | 0.0024 | 0.0025 | 0.0029 | 0.0035 | 0.0046 | 0.0058 | 78% |
| Zr–F | 2.095 | 1 | 0.0026 | 0.0027 | 0.0031 | 0.0038 | 0.0050 | 0.0063 | 80% |
| Zr–F | 2.114 | 1 | 0.0026 | 0.0028 | 0.0033 | 0.0040 | 0.0054 | 0.0069 | 80% |
| Zr–F | 2.118 | 1 | 0.0027 | 0.0029 | 0.0034 | 0.0042 | 0.0056 | 0.0072 | 77% |
| Zr–F | 2.133 | 1 | 0.0026 | 0.0028 | 0.0035 | 0.0043 | 0.0059 | 0.0075 | 75% |
| Zr–F | 2.185 | 1 | 0.0032 | 0.0035 | 0.0044 | 0.0057 | 0.0079 | 0.0102 | 69% |
| In–F | 2.023 | 1 | 0.0020 | 0.0021 | 0.0023 | 0.0027 | 0.0035 | 0.0044 | 87% |
| In–F | 2.024 | 1 | 0.0021 | 0.0021 | 0.0023 | 0.0027 | 0.0035 | 0.0044 | 84% |
| In–F | 2.040 | 1 | 0.0021 | 0.0022 | 0.0025 | 0.0030 | 0.0039 | 0.0049 | 82% |
| In–F | 2.040 | 1 | 0.0021 | 0.0022 | 0.0025 | 0.0030 | 0.0039 | 0.0049 | 86% |
| In–F | 2.044 | 1 | 0.0022 | 0.0023 | 0.0026 | 0.0031 | 0.0041 | 0.0052 | 87% |
| In–F | 2.044 | 1 | 0.0023 | 0.0024 | 0.0028 | 0.0033 | 0.0044 | 0.0055 | 80% |
| In–F | 2.045 | 1 | 0.0021 | 0.0022 | 0.0025 | 0.0030 | 0.0039 | 0.0049 | 84% |
| In–F | 2.051 | 1 | 0.0023 | 0.0024 | 0.0027 | 0.0033 | 0.0043 | 0.0055 | 84% |
| In–F | 2.052 | 1 | 0.0023 | 0.0023 | 0.0027 | 0.0032 | 0.0042 | 0.0053 | 81% |
| In–F | 2.052 | 1 | 0.0022 | 0.0022 | 0.0026 | 0.0031 | 0.0040 | 0.0051 | 84% |
| In–F | 2.053 | 1 | 0.0022 | 0.0023 | 0.0026 | 0.0032 | 0.0042 | 0.0053 | 79% |
| In–F | 2.055 | 1 | 0.0022 | 0.0023 | 0.0027 | 0.0032 | 0.0042 | 0.0053 | 84% |
| In–F | 2.057 | 1 | 0.0022 | 0.0023 | 0.0026 | 0.0032 | 0.0042 | 0.0053 | 81% |
| In–F | 2.059 | 1 | 0.0023 | 0.0023 | 0.0027 | 0.0032 | 0.0042 | 0.0053 | 85% |
| In–F | 2.060 | 1 | 0.0022 | 0.0023 | 0.0028 | 0.0034 | 0.0046 | 0.0058 | 78% |
| In–F | 2.061 | 1 | 0.0022 | 0.0023 | 0.0026 | 0.0032 | 0.0042 | 0.0053 | 82% |
| In–F | 2.065 | 1 | 0.0024 | 0.0025 | 0.0028 | 0.0034 | 0.0045 | 0.0057 | 84% |
| In–F | 2.066 | 1 | 0.0023 | 0.0024 | 0.0028 | 0.0033 | 0.0044 | 0.0055 | 82% |
| In–F | 2.068 | 1 | 0.0023 | 0.0024 | 0.0027 | 0.0033 | 0.0044 | 0.0055 | 81% |
| In–F | 2.068 | 1 | 0.0022 | 0.0024 | 0.0028 | 0.0034 | 0.0045 | 0.0057 | 82% |
| In–F | 2.072 | 1 | 0.0024 | 0.0024 | 0.0028 | 0.0035 | 0.0046 | 0.0058 | 85% |
| In–F | 2.080 | 1 | 0.0024 | 0.0025 | 0.0030 | 0.0036 | 0.0048 | 0.0061 | 83% |
| In–F | 2.080 | 1 | 0.0026 | 0.0027 | 0.0032 | 0.0040 | 0.0054 | 0.0069 | 81% |
| In–F | 2.081 | 1 | 0.0024 | 0.0025 | 0.0030 | 0.0037 | 0.0049 | 0.0063 | 80% |
| In–F | 2.084 | 1 | 0.0026 | 0.0027 | 0.0033 | 0.0041 | 0.0055 | 0.0070 | 79% |
| In–F | 2.093 | 1 | 0.0024 | 0.0026 | 0.0031 | 0.0038 | 0.0051 | 0.0065 | 79% |
| In–F | 2.097 | 1 | 0.0025 | 0.0027 | 0.0033 | 0.0041 | 0.0055 | 0.0070 | 80% |
| In–F | 2.107 | 1 | 0.0024 | 0.0026 | 0.0032 | 0.0040 | 0.0054 | 0.0069 | 81% |
| In–F | 2.138 | 1 | 0.0027 | 0.0030 | 0.0038 | 0.0049 | 0.0067 | 0.0086 | 73% |
| In–F | 2.143 | 1 | 0.0028 | 0.0031 | 0.0040 | 0.0052 | 0.0072 | 0.0093 | 74% |
| In–F | 2.149 | 1 | 0.0032 | 0.0035 | 0.0045 | 0.0058 | 0.0081 | 0.0104 | 72% |
| In–F | 2.163 | 1 | 0.0028 | 0.0033 | 0.0044 | 0.0058 | 0.0081 | 0.0105 | 73% |
| In–F | 2.171 | 1 | 0.0034 | 0.0039 | 0.0054 | 0.0072 | 0.0101 | 0.0132 | 72% |
| In–F | 2.173 | 1 | 0.0033 | 0.0037 | 0.0048 | 0.0064 | 0.0089 | 0.0116 | 69% |
| In–F | 2.174 | 1 | 0.0033 | 0.0038 | 0.0052 | 0.0069 | 0.0097 | 0.0126 | 70% |
| In–F | 2.183 | 1 | 0.0029 | 0.0034 | 0.0046 | 0.0061 | 0.0086 | 0.0112 | 64% |
| In–F | 2.229 | 1 | 0.0033 | 0.0041 | 0.0059 | 0.0080 | 0.0114 | 0.0149 | 67% |
| In–F | 2.263 | 1 | 0.0034 | 0.0045 | 0.0067 | 0.0092 | 0.0132 | 0.0173 | 62% |
| In–F | 2.275 | 1 | 0.0035 | 0.0050 | 0.0078 | 0.0108 | 0.0156 | 0.0206 | 49% |
| In–F | 2.353 | 1 | 0.0060 | 0.0096 | 0.0163 | 0.0236 | 0.0347 | 0.0460 | 22% |
| Ta–F | 1.819 | 1 | 0.0013 | 0.0013 | 0.0013 | 0.0014 | 0.0016 | 0.0019 | 95% |
| Ta–F | 1.827 | 1 | 0.0014 | 0.0014 | 0.0014 | 0.0015 | 0.0017 | 0.0020 | 94% |
| Ta–F | 1.830 | 1 | 0.0014 | 0.0014 | 0.0014 | 0.0015 | 0.0017 | 0.0020 | 94% |
| Ta–F | 1.831 | 1 | 0.0014 | 0.0014 | 0.0014 | 0.0015 | 0.0017 | 0.0020 | 93% |
| Ta–F | 1.832 | 1 | 0.0014 | 0.0014 | 0.0014 | 0.0015 | 0.0017 | 0.0020 | 92% |
| Ta–F | 1.838 | 1 | 0.0014 | 0.0014 | 0.0014 | 0.0015 | 0.0018 | 0.0021 | 94% |
| Ta–F | 1.841 | 1 | 0.0014 | 0.0014 | 0.0014 | 0.0015 | 0.0018 | 0.0021 | 95% |
| Ta–F | 1.841 | 1 | 0.0014 | 0.0014 | 0.0014 | 0.0015 | 0.0018 | 0.0021 | 93% |
| Ta–F | 1.842 | 1 | 0.0014 | 0.0014 | 0.0014 | 0.0015 | 0.0018 | 0.0021 | 94% |
| Ta–F | 1.848 | 1 | 0.0015 | 0.0015 | 0.0015 | 0.0016 | 0.0019 | 0.0023 | 95% |
| Ta–F | 1.852 | 1 | 0.0015 | 0.0015 | 0.0015 | 0.0016 | 0.0019 | 0.0023 | 93% |
| Ta–F | 1.857 | 1 | 0.0015 | 0.0015 | 0.0015 | 0.0017 | 0.0020 | 0.0023 | 93% |
| Ta–F | 1.950 | 1 | 0.0019 | 0.0019 | 0.0020 | 0.0023 | 0.0029 | 0.0037 | 90% |
| Ta–F | 1.961 | 1 | 0.0019 | 0.0020 | 0.0021 | 0.0025 | 0.0031 | 0.0039 | 89% |
| Ta–F | 1.970 | 1 | 0.0020 | 0.0020 | 0.0022 | 0.0025 | 0.0032 | 0.0040 | 90% |
| Ta–F | 1.986 | 1 | 0.0020 | 0.0020 | 0.0022 | 0.0026 | 0.0033 | 0.0041 | 86% |
| Ta–F | 1.987 | 1 | 0.0019 | 0.0020 | 0.0022 | 0.0026 | 0.0033 | 0.0041 | 91% |
| Ta–F | 1.992 | 1 | 0.0019 | 0.0020 | 0.0022 | 0.0025 | 0.0032 | 0.0040 | 89% |
| Ta–F | 2.008 | 1 | 0.0021 | 0.0021 | 0.0023 | 0.0028 | 0.0036 | 0.0045 | 87% |
| Ta–F | 2.009 | 1 | 0.0020 | 0.0021 | 0.0023 | 0.0028 | 0.0036 | 0.0045 | 88% |
| Ta–F | 2.015 | 1 | 0.0022 | 0.0023 | 0.0027 | 0.0033 | 0.0044 | 0.0056 | 86% |
| Ta–F | 2.031 | 1 | 0.0021 | 0.0021 | 0.0024 | 0.0029 | 0.0038 | 0.0047 | 89% |
| Ta–F | 2.054 | 1 | 0.0022 | 0.0024 | 0.0028 | 0.0034 | 0.0046 | 0.0058 | 89% |
| Ta–F | 2.055 | 1 | 0.0024 | 0.0025 | 0.0030 | 0.0037 | 0.0049 | 0.0062 | 84% |
| Ta–F | 2.101 | 1 | 0.0024 | 0.0026 | 0.0031 | 0.0039 | 0.0053 | 0.0068 | 84% |

Where a shell is narrow, a measurement sees its thermal σ² and the static variance of its lengths added together. By kind, and split at any gap of over 0.2 Å, these are:

| Pair | Contacts in the primitive cell | Mean length (Å) | Static variance (Å²) | Thermal σ² at 20 K (Å²) | At 300 K | Range of lengths (Å) | Range of σ² at 300 K |
| --- | --- | --- | --- | --- | --- | --- | --- |
| Zr–F | 15 | 2.077 | 0.0022 | 0.0024 | 0.0036 | 1.996 to 2.185 | 0.0029 to 0.0057 |
| In–F | 40 | 2.103 | 0.0056 | 0.0026 | 0.0048 | 2.023 to 2.353 | 0.0027 to 0.0236 |
| Ta–F | 25 | 1.927 | 0.0082 | 0.0017 | 0.0022 | 1.819 to 2.101 | 0.0014 to 0.0039 |

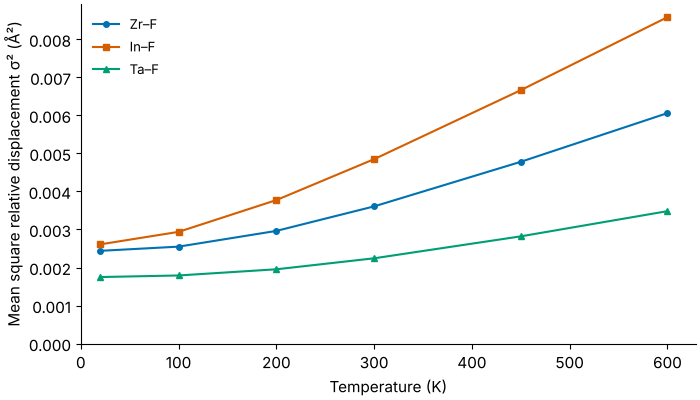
The mean σ² of each kind of near contact in F3. A stiff bond has a small value that rises slowly.

#### Pair distribution

Every pair within 13.5 Å adds a Gaussian of variance σ² at its distance. With ρᵢⱼ(r) the pairs of two elements per Å and per atom, each counted from both of its atoms, ρ the atoms per Å³ and w an element's weight, G(r) = Σ wᵢ·wⱼ·ρᵢⱼ(r)/(⟨w⟩²·r) − 4πr·ρ. Here ρ = 1/14.692. For X-rays w is taken as the atomic number, and for neutrons it is the natural element's scattering length in pymatgen's table. At 300 K, in 1/Å²:

| r (Å) | X-rays | neutrons |
| --- | --- | --- |
| 1.20 | −1.03 | −1.03 |
| 1.30 | −1.11 | −1.11 |
| 1.40 | −1.20 | −1.20 |
| 1.50 | −1.28 | −1.28 |
| 1.60 | −1.37 | −1.37 |
| 1.70 | −1.44 | −1.45 |
| 1.80 | 1.25 | 0.28 |
| 1.90 | 0.52 | −0.20 |
| 2.00 | 4.41 | 2.60 |
| 2.10 | 4.07 | 2.45 |
| 2.20 | −0.22 | −0.64 |
| 2.30 | −1.40 | −1.20 |
| 2.40 | −1.61 | −0.63 |
| 2.50 | −1.47 | 0.58 |
| 2.60 | −1.30 | 1.74 |
| 2.70 | −1.29 | 2.06 |
| 2.80 | −1.52 | 1.38 |
| 2.90 | −1.81 | 0.37 |
| 3.00 | −2.04 | −0.38 |
| 3.10 | −2.18 | −0.89 |
| 3.20 | −2.22 | −1.22 |
| 3.30 | −2.15 | −1.41 |
| 3.40 | −1.55 | −1.39 |
| 3.50 | −0.67 | −1.31 |
| 3.60 | −1.52 | −1.39 |
| 3.70 | −1.86 | −1.15 |
| 3.80 | −0.72 | −0.38 |
| 3.90 | 2.13 | 0.02 |
| 4.00 | 4.47 | 0.56 |
| 4.10 | 4.95 | 0.97 |
| 4.20 | 1.75 | 0.37 |
| 4.30 | 0.05 | 0.08 |
| 4.40 | −0.16 | 0.29 |
| 4.50 | −0.04 | 0.66 |
| 4.60 | −0.10 | 0.82 |
| 4.70 | −0.45 | 0.65 |
| 4.80 | −0.88 | 0.33 |
| 4.90 | −1.16 | 0.07 |
| 5.00 | −1.19 | −0.09 |
| 5.10 | −0.79 | −0.09 |
| 5.20 | 0.39 | 0.17 |
| 5.30 | 1.97 | 0.57 |
| 5.40 | 2.84 | 0.78 |
| 5.50 | 2.90 | 0.70 |
| 5.60 | 2.62 | 0.43 |
| 5.70 | 2.06 | 0.10 |
| 5.80 | 1.54 | 0.00 |
| 5.90 | 1.26 | 0.19 |
| 6.00 | 0.77 | 0.31 |
| 6.10 | −0.25 | 0.02 |
| 6.20 | −1.27 | −0.49 |
| 6.30 | −1.70 | −0.75 |
| 6.40 | −1.65 | −0.68 |
| 6.50 | −1.48 | −0.44 |
| 6.60 | −1.32 | −0.23 |
| 6.70 | −1.09 | −0.14 |
| 6.80 | −0.74 | −0.16 |
| 6.90 | −0.31 | −0.11 |
| 7.00 | 0.04 | 0.04 |
| 7.10 | −0.06 | 0.11 |
| 7.20 | −0.66 | 0.00 |
| 7.30 | −1.27 | −0.20 |
| 7.40 | −1.57 | −0.37 |
| 7.50 | −1.41 | −0.37 |
| 7.60 | −1.19 | −0.23 |
| 7.70 | −1.46 | −0.15 |
| 7.80 | −1.38 | −0.09 |
| 7.90 | −0.67 | 0.05 |
| 8.00 | −0.21 | 0.17 |

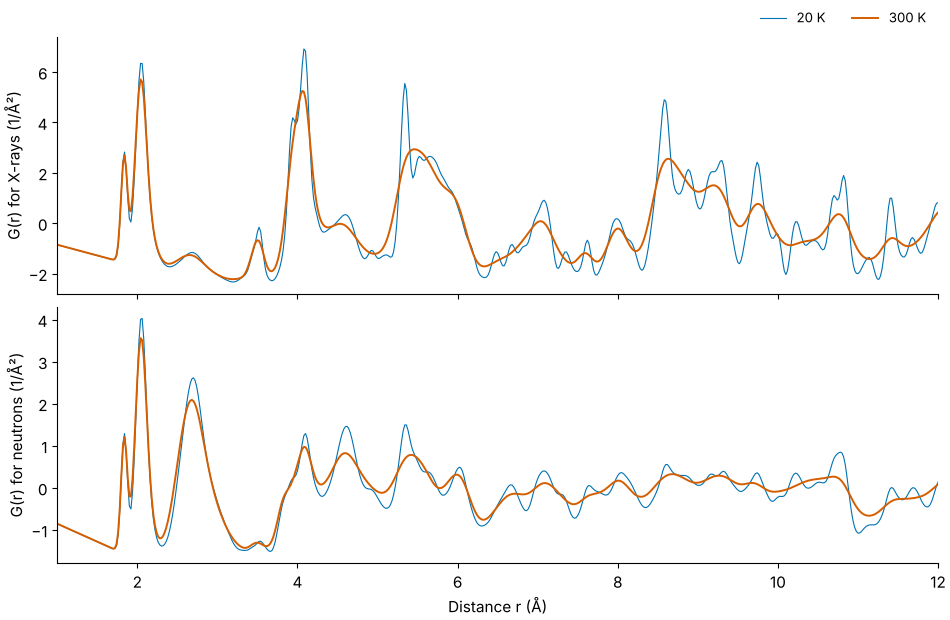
The reduced pair distribution function of F3 at 20 and 300 K, weighted for X-rays and for neutrons. The peaks' widths come from harmonic vibration alone, with no instrument's blur.

#### Kinetic energies and isotopes

An atom's kinetic energy K is half of its share of every mode's energy, and its mean force constant is its mass times its mean square angular frequency. K exceeds the classical 3kT/2 by an amount that, when hot, goes as the force constant over the mass, so among one element's sites the stiffest draws the heavy isotopes most. Modes too soft to count elsewhere are given their classical energy here. For a nominal isotope one unit heavier than the element's mean mass m, whether or not it has one, ln β = (K/kT − 3/2)/(m + 1), to first order in the mass. For the first site below at 300 K that is (47.626/25.852 − 1.5)/(19.00 + 1) = 17.11×10⁻³. Between two phases at equilibrium the difference of their 1000 ln β is the vibrational part of the fractionation, per thousand. In the heaviest elements the nucleus's size matters more.

| Element | Atoms | Nearest neighbour (Å) | K at 20 K (meV) | K at 300 K | K at 600 K | Force constant (N/m) | 1000 ln β at 300 K | At 600 K |
| --- | --- | --- | --- | --- | --- | --- | --- | --- |
| F | 1 | 1.992 | 28.504 | 47.626 | 82.304 | 147 | 17.11 | 4.59 |
| F | 1 | 2.031 | 28.357 | 47.244 | 82.061 | 139 | 16.38 | 4.36 |
| F | 1 | 2.059 | 27.854 | 47.019 | 81.937 | 135 | 15.94 | 4.24 |
| F | 1 | 2.023 | 28.692 | 47.850 | 82.443 | 151 | 17.55 | 4.73 |
| F | 1 | 2.024 | 28.372 | 47.546 | 82.259 | 145 | 16.96 | 4.55 |
| F | 1 | 1.950 | 29.460 | 47.778 | 82.364 | 148 | 17.41 | 4.65 |
| F | 1 | 1.830 | 30.735 | 50.427 | 84.057 | 205 | 22.53 | 6.29 |
| F | 1 | 1.842 | 30.332 | 50.082 | 83.834 | 197 | 21.86 | 6.07 |
| F | 1 | 1.832 | 31.315 | 50.625 | 84.162 | 208 | 22.91 | 6.39 |
| F | 1 | 1.961 | 28.450 | 47.306 | 82.104 | 140 | 16.49 | 4.40 |
| F | 1 | 2.052 | 27.769 | 46.723 | 81.765 | 130 | 15.37 | 4.07 |
| F | 1 | 2.045 | 29.641 | 47.465 | 82.160 | 142 | 16.80 | 4.45 |
| F | 1 | 1.996 | 29.638 | 47.649 | 82.260 | 145 | 17.16 | 4.55 |
| F | 1 | 2.072 | 31.059 | 47.748 | 82.267 | 144 | 17.35 | 4.56 |
| F | 1 | 1.838 | 30.988 | 50.278 | 83.942 | 200 | 22.24 | 6.18 |
| F | 1 | 1.819 | 31.459 | 50.886 | 84.348 | 214 | 23.42 | 6.57 |
| F | 1 | 2.009 | 28.893 | 47.232 | 82.042 | 138 | 16.35 | 4.34 |
| F | 1 | 2.040 | 29.381 | 47.713 | 82.330 | 147 | 17.28 | 4.62 |
| F | 1 | 2.052 | 29.700 | 47.728 | 82.312 | 147 | 17.31 | 4.60 |
| F | 1 | 2.065 | 29.006 | 47.106 | 81.950 | 135 | 16.11 | 4.25 |
| F | 1 | 1.831 | 31.059 | 50.463 | 84.070 | 205 | 22.60 | 6.30 |
| F | 1 | 1.970 | 29.387 | 47.451 | 82.162 | 142 | 16.78 | 4.45 |
| F | 1 | 2.084 | 30.594 | 47.984 | 82.415 | 149 | 17.81 | 4.70 |
| F | 1 | 2.044 | 30.283 | 47.921 | 82.404 | 149 | 17.69 | 4.69 |
| F | 1 | 2.054 | 29.531 | 47.577 | 82.219 | 144 | 17.02 | 4.51 |
| F | 1 | 2.040 | 27.156 | 47.168 | 82.066 | 140 | 16.23 | 4.36 |
| F | 1 | 2.068 | 26.626 | 46.419 | 81.619 | 125 | 14.78 | 3.93 |
| F | 1 | 2.055 | 27.946 | 47.194 | 82.050 | 139 | 16.28 | 4.35 |
| F | 1 | 1.857 | 31.718 | 50.115 | 83.764 | 194 | 21.93 | 6.00 |
| F | 1 | 1.852 | 31.687 | 50.316 | 83.890 | 198 | 22.32 | 6.13 |
| F | 1 | 2.055 | 30.671 | 48.079 | 82.470 | 151 | 17.99 | 4.75 |
| F | 1 | 1.827 | 30.841 | 50.473 | 84.093 | 206 | 22.62 | 6.32 |
| F | 1 | 2.008 | 29.238 | 47.340 | 82.093 | 140 | 16.56 | 4.39 |
| F | 1 | 1.986 | 28.416 | 47.230 | 82.059 | 139 | 16.35 | 4.35 |
| F | 1 | 2.080 | 32.202 | 48.274 | 82.547 | 153 | 18.37 | 4.83 |
| F | 1 | 2.036 | 30.230 | 47.814 | 82.331 | 147 | 17.48 | 4.62 |
| F | 1 | 2.025 | 29.235 | 48.082 | 82.568 | 155 | 18.00 | 4.85 |
| F | 1 | 1.848 | 31.775 | 50.262 | 83.864 | 197 | 22.21 | 6.10 |
| F | 1 | 2.015 | 31.850 | 48.857 | 82.911 | 165 | 19.50 | 5.18 |
| F | 1 | 1.841 | 30.483 | 50.044 | 83.808 | 196 | 21.79 | 6.05 |
| F | 1 | 2.053 | 27.860 | 47.025 | 81.949 | 136 | 15.95 | 4.25 |
| F | 1 | 2.051 | 30.283 | 47.838 | 82.366 | 148 | 17.53 | 4.65 |
| F | 1 | 2.043 | 27.460 | 47.244 | 82.098 | 140 | 16.38 | 4.39 |
| F | 1 | 1.841 | 30.025 | 50.025 | 83.806 | 196 | 21.75 | 6.04 |
| F | 1 | 1.987 | 28.320 | 47.402 | 82.162 | 142 | 16.68 | 4.45 |
| F | 1 | 2.044 | 31.698 | 48.274 | 82.565 | 154 | 18.37 | 4.84 |
| Zr | 1 | 2.036 | 24.309 | 44.994 | 80.807 | 478 | 2.61 | 0.68 |
| Zr | 1 | 1.996 | 24.786 | 45.369 | 81.024 | 511 | 2.76 | 0.73 |
| In | 1 | 2.024 | 17.413 | 42.184 | 79.319 | 325 | 1.14 | 0.29 |
| In | 1 | 2.080 | 16.501 | 41.882 | 79.158 | 295 | 1.04 | 0.27 |
| In | 1 | 2.040 | 17.985 | 42.592 | 79.542 | 367 | 1.27 | 0.33 |
| In | 1 | 2.023 | 18.142 | 42.578 | 79.534 | 365 | 1.27 | 0.33 |
| In | 1 | 2.044 | 17.619 | 42.223 | 79.338 | 328 | 1.15 | 0.30 |
| In | 1 | 2.052 | 18.383 | 42.562 | 79.522 | 363 | 1.26 | 0.33 |
| Ta | 1 | 1.819 | 17.418 | 43.750 | 80.272 | 807 | 1.06 | 0.29 |
| Ta | 1 | 1.827 | 17.259 | 43.652 | 80.214 | 789 | 1.04 | 0.28 |
| Ta | 1 | 1.848 | 18.294 | 43.804 | 80.263 | 799 | 1.07 | 0.29 |
| Ta | 1 | 1.832 | 17.605 | 43.711 | 80.239 | 795 | 1.05 | 0.29 |

### Limits

As a test, six supercells were drawn from the harmonic phonons' own distribution of displacements, with zero-point motion. This is the rms force that the harmonic constants miss in them, as a share of the whole, at the first of 100, 300 and 600 K where it passes 40%. The test's supercell is smaller than the phonons', and has harmonic constants of its own. A large share need not shift an element's mean frequency much.

| T (K) | All atoms of F3 | F | Zr | In | Ta |
| --- | --- | --- | --- | --- | --- |
| 300 | 43% | 46% | 26% | 32% | 45% |

The motion is harmonic, so the peaks are symmetric. These values have no error bar of their own. With the force constants interpolated between the supercell's own wave vectors, F3 has imaginary modes down to 0.70i THz, which are left out of any sum that meets them. At q = (−1/9, 1/9, 1/3) in the conventional cell's reciprocal axes, interpolation gives 0.70i THz, and a supercell that holds that wave vector gives 0.50 THz. So that mode is an artefact of the interpolation. False softness tends to overstate the atoms' thermal motion, and makes other values that hang on the lowest modes less sure. In F3 43% of the rms force at 300 K isn't harmonic, so its values at that temperature and above are rough. No separate long-range electric term is added to the phonons, so the splitting of longitudinal from transverse optical modes is missing at Γ and rough near it. Neutrons are strongly absorbed by natural In, and that absorption is left out.

## Optical properties of ZrTa2In3F23 in polymorph F3

Values are for ordering F3-1 (P1) alone. It stands for 100% of this polymorph's weight at 300 K, which includes any orderings that have no DFT of their own.

#### Set-up

The cell has 58 atoms, and these vectors in Å, which fix the axes x, y and z and all fractional coordinates: a₁ = (5.2614, 0.0014, 0.0028); a₂ = (0.5941, 9.7331, -0.0383); a₃ = (1.1321, 0.4881, 16.3223). The ground state is that of r²SCAN+rVV10 in VASP, at 600 eV on a 3×2×1 mesh, with 476 valence electrons.

```
       N       E                     dE             d eps       ncg     rms          rms(c)
DAV:   1    -0.708606629998E+03   -0.70861E+03   -0.48998E+01  4432   0.703E+01    0.963E+01
DAV:   2    -0.705632177973E+03    0.29745E+01   -0.66578E+00  4584   0.344E+01    0.590E+01
DAV:   3    -0.705455382936E+03    0.17680E+00   -0.54795E+00  4552   0.251E+01    0.413E+00
DAV:   4    -0.705253929055E+03    0.20145E+00   -0.11703E+00  4616   0.144E+01    0.180E+00
DAV:   5    -0.705273844416E+03   -0.19915E-01   -0.26077E-01  4672   0.389E+00    0.144E+00
DAV:   6    -0.705275718208E+03   -0.18738E-02   -0.25958E-02  4672   0.173E+00    0.423E-01
DAV:   7    -0.705276289969E+03   -0.57176E-03   -0.72289E-03  4672   0.751E-01    0.305E-01
DAV:   8    -0.705276463944E+03   -0.17397E-03   -0.20501E-03  4312   0.507E-01    0.137E-01
DAV:   9    -0.705276653769E+03   -0.18983E-03   -0.63569E-04  3928   0.169E-01    0.123E-01
DAV:  10    -0.705276680750E+03   -0.26981E-04   -0.18836E-04  3104   0.153E-01    0.711E-02
DAV:  11    -0.705276713786E+03   -0.33036E-04   -0.23390E-05  2056   0.883E-02    0.171E-02
DAV:  12    -0.705276712769E+03    0.10170E-05   -0.18940E-05  1928   0.620E-02
   1 F= -.70527671E+03 E0= -.70527671E+03  d E =-.292551E-11
```

Its density was then held while many empty bands were found on other meshes. ε₂ is the sum of the squared dipoles of all the vertical transitions at each energy, broadened by Gaussians of 0.1 eV, since tetrahedra need too much memory in so large a cell. This treats electrons and holes as independent, so it has no excitons, no local fields and no transitions that need a phonon. These are the optical run's main settings.

```
ENCUT = 600
NBANDS = 475
ISMEAR = 0
SIGMA = 0.1
METAGGA = R2SCAN
LUSE_VDW = True
BPARAM = 11.95
CPARAM = 0.0093
ICHARG = 11
LOPTICS = True
OMEGAMAX = 120
NEDOS = 12001
CSHIFT = 1e-06
```

#### Convergence

On the 3×2×1 mesh VASP's real part begins with the static tensor:

```
  frequency dependent      REAL DIELECTRIC FUNCTION (independent particle, no local field effects) density-density
     E(ev)        X           Y           Z
    0.000000    2.250089    2.257989    2.229100
```

On the 4×3×2 mesh VASP's real part begins with the static tensor:

```
  frequency dependent      REAL DIELECTRIC FUNCTION (independent particle, no local field effects) density-density
     E(ev)        X           Y           Z
    0.000000    2.249449    2.257960    2.228809
```

| Mesh | Distinct points | Bands | Complete to (eV) | Least direct gap (eV) | ε₁(0) along x | Along y | Along z | Mean |
| --- | --- | --- | --- | --- | --- | --- | --- | --- |
| 3×2×1 | 4 | 480 | 29.28 | 5.577 | 2.250 | 2.258 | 2.229 | 2.246 |
| 4×3×2 | 14 | 480 | 29.13 | 5.577 | 2.249 | 2.258 | 2.229 | 2.245 |

A run is complete up to its top band's lowest level, measured from the valence top. VASP rounds the number of bands up to suit its processors, so two meshes can have unlike numbers. The finer mesh is the one used from here on. As a check, the static limit was also summed directly from the dipoles at the mesh's points, as ε = 1 + (8π e²/V) Σ w r²/ΔE, where r² is the squared dipole as a mean over x, y and z, with e² = 14.400 eV Å, V = 835.92 Å³ and w each point's weight with its spins. That gives 2.245, against 2.245 from VASP. Up to 27 eV, where both runs are complete, this sum is 2.153 on the coarser mesh and 2.152 on the finer. The table shows how this sum and the oscillator strengths build up with the transitions' energy.

| Up to (eV) | ε₁(0) so far | Electrons' worth of strength |
| --- | --- | --- |
| 6 | 1.000 | 0.01 |
| 7 | 1.031 | 0.83 |
| 8 | 1.199 | 6.72 |
| 9 | 1.366 | 13.91 |
| 10 | 1.453 | 18.66 |
| 11 | 1.547 | 24.99 |
| 12 | 1.646 | 32.88 |
| 13 | 1.740 | 41.80 |
| 14 | 1.799 | 48.25 |
| 16 | 1.871 | 57.98 |
| 18 | 1.932 | 68.72 |
| 20 | 1.991 | 81.68 |
| 22 | 2.047 | 96.57 |
| 24 | 2.096 | 112.38 |
| 26 | 2.136 | 127.59 |
| 28 | 2.169 | 142.04 |
| 30 | 2.191 | 153.31 |
| all | 2.245 | 200.63 |

A complete set of bands would give about the cell's 476 electrons, so 275 are missing, all in transitions above 29.13 eV. One electron's strength at the energy ΔE adds (4π e² ħ²/mV)/ΔE² = 1.65 eV²/ΔE² to the static permittivity. So the permittivity here is too low, by at most 275 × 1.65/29.13² = 0.54, and by less as far as those transitions lie higher.

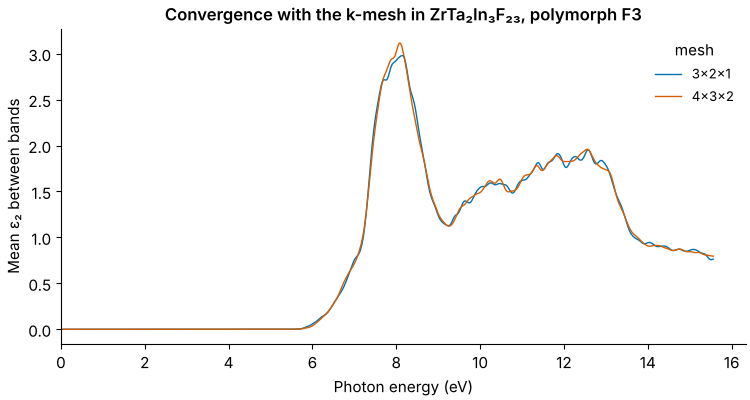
The mean ε₂ of transitions between bands on each k-mesh, as calculated, with no shift and no further smoothing.

#### The gap

The band edges were sought on the finer mesh and in a further run at the held density, at Γ and at the band edges' own points. These are VASP's levels in eV round the gap, where the edges and the least direct gap lie.

```
 k-point     3 :       0.5000    0.0000    0.0000
  band No.  band energies     occupation
    237      -1.7282      2.00000
    238      -1.6410      2.00000
    239       4.3970      0.00000
    240       4.4994      0.00000
 k-point     1 :       0.0000    0.0000    0.0000
  band No.  band energies     occupation
    237      -1.7120      2.00000
    238      -1.6635      2.00000
    239       3.9133      0.00000
    240       4.4394      0.00000
```

So r²SCAN+rVV10 has the valence top at (0.5, 0, 0) and the conduction bottom at Γ, and its gap is 3.9133 − (-1.6410) = 5.554 eV. The least direct gap is 5.577 eV, at Γ.

A semilocal functional tends to make gaps too narrow, so the levels were calculated again in the hybrid HSE06. A gap needs fewer k-points than a spectrum does. It was run at 500 eV on a 3×2×1 mesh, with the band edges' own points added at no weight where the mesh lacks them. r²SCAN was run first with the same settings and no rVV10, to give the starting orbitals and a gap to compare with.

```
 k-point     5 :       0.4000    0.0000    0.0000
  band No.  band energies     occupation
    237      -1.7201      2.00000
    238      -1.6363      2.00000
    239       4.3928      0.00000
    240       4.4972      0.00000
 k-point     1 :       0.0000    0.0000    0.0000
  band No.  band energies     occupation
    237      -1.7058      2.00000
    238      -1.6568      2.00000
    239       3.9586      0.00000
    240       4.4471      0.00000
```

Its gap is 3.9586 − (-1.6363) = 5.595 eV, and its least direct gap among these few points 5.615 eV. The hybrid then took these settings and cycles.

```
ENCUT = 500
NBANDS = 272
GGA = PE
LHFCALC = True
HFSCREEN = 0.20787
PRECFOCK = Fast
```

```
       N       E                     dE             d eps       ncg     rms          rms(c)
DAV:   1    -0.436685329881E+03   -0.43669E+03   -0.88569E+00  5264   0.130E+01    0.141E+02
DAV:   2    -0.436779809489E+03   -0.94480E-01   -0.85770E-01  5440   0.566E+00    0.152E+02
DAV:   3    -0.436769127061E+03    0.10682E-01   -0.15450E-01  5296   0.266E+00    0.149E+02
DAV:   4    -0.436768500128E+03    0.62693E-03   -0.47908E-02  4720   0.129E+00    0.129E+02
DAV:   5    -0.436771594810E+03   -0.30947E-02   -0.19377E-02  3952   0.860E-01    0.109E+02
DAV:   6    -0.436774253504E+03   -0.26587E-02   -0.87355E-03  3088   0.685E-01    0.883E+01
DAV:   7    -0.436775993565E+03   -0.17401E-02   -0.51154E-03  2272   0.593E-01    0.699E+01
DAV:   8    -0.436777349068E+03   -0.13555E-02   -0.37457E-03  2128   0.606E-01    0.542E+01
DAV:   9    -0.436778380796E+03   -0.10317E-02   -0.30628E-03  2080   0.571E-01    0.427E+01
DAV:  10    -0.436779167854E+03   -0.78706E-03   -0.24510E-03  1936   0.589E-01    0.335E+01
DAV:  11    -0.436779830420E+03   -0.66257E-03   -0.22131E-03  1840   0.547E-01    0.268E+01
DAV:  12    -0.436780290034E+03   -0.45961E-03   -0.21049E-03  1936   0.558E-01
   1 F= -.43678029E+03 E0= -.43678029E+03  d E =-.469707E-17
```

These are its levels at every point that was run.

```
 k-point     1 :       0.0000    0.0000    0.0000
  band No.  band energies     occupation
    237      -2.7922      2.00000
    238      -2.7480      2.00000
    239       4.3178      0.00000
    240       4.8766      0.00000
 k-point     2 :       0.3333    0.0000    0.0000
  band No.  band energies     occupation
    237      -2.7968      2.00000
    238      -2.7345      2.00000
    239       4.7777      0.00000
    240       4.9185      0.00000
 k-point     3 :       0.0000    0.5000    0.0000
  band No.  band energies     occupation
    237      -2.7934      2.00000
    238      -2.7516      2.00000
    239       4.6811      0.00000
    240       4.8717      0.00000
 k-point     4 :       0.3333    0.5000    0.0000
  band No.  band energies     occupation
    237      -2.7960      2.00000
    238      -2.7407      2.00000
    239       4.8021      0.00000
    240       4.9245      0.00000
 k-point     5 :       0.4000    0.0000    0.0000
  band No.  band energies     occupation
    237      -2.7989      2.00000
    238      -2.7311      2.00000
    239       4.8128      0.00000
    240       4.9282      0.00000
```

The valence top lies at (0.4, 0, 0) and the conduction bottom at Γ, so the gap is 4.3178 − (-2.7311) = 7.049 eV. Among these points the least direct gap is 7.066 eV, at Γ. At the same settings the hybrid thus changes the gap by +1.454 eV. Those settings, with no rVV10, a lower cutoff and fewer points, take the gap from r²SCAN+rVV10's 5.554 to 5.595 eV, which no error bar here covers. Against the gap of the spectrum's own bands, HSE06's lies 7.0489 − 5.5543 = 1.4946 eV higher. Moving all their empty levels up by that puts their least direct gap at 5.577 + 1.495 = 7.07 eV.

For an error bar both were run again on a 2×1×1 mesh. First r²SCAN, then HSE06:

```
 k-point     2 :       0.5000    0.0000    0.0000
  band No.  band energies     occupation
    237      -1.7220      2.00000
    238      -1.6350      2.00000
    239       4.4025      0.00000
    240       4.5037      0.00000
 k-point     1 :       0.0000    0.0000    0.0000
  band No.  band energies     occupation
    237      -1.7060      2.00000
    238      -1.6575      2.00000
    239       3.9591      0.00000
    240       4.4476      0.00000
```

```
 k-point     2 :       0.5000    0.0000    0.0000
  band No.  band energies     occupation
    237      -2.8017      2.00000
    238      -2.7301      2.00000
    239       4.8269      0.00000
    240       4.9372      0.00000
 k-point     1 :       0.0000    0.0000    0.0000
  band No.  band energies     occupation
    237      -2.7933      2.00000
    238      -2.7487      2.00000
    239       4.3227      0.00000
    240       4.8789      0.00000
```

Here the gaps are 3.9591 − (-1.6350) = 5.594 eV and 4.3227 − (-2.7301) = 7.053 eV, so the hybrid's change is +1.459 eV. HSE06's gaps on the two meshes differ by |7.0489 − 7.0528| = 0.0039 eV.

Spin–orbit coupling was left out, since no p, d or f shell of arsenic or a heavier element makes up 5% of either band edge.

#### Which transitions are allowed

A transition's oscillator strength along an axis is f = ΔE |r|² / (ħ²/2m), with r the dipole between its two states, read from VASP's file WAVEDER. It is added up over degenerate levels, for one spin. ħ²/2m is 3.810 eV Å². Here and below, physical constants are CODATA's. V1 is the highest filled band and C1 the lowest empty one. Here a transition counts as allowed if f reaches 0.05 along some axis, as forbidden if it stays under 0.001, and as weak in between. These are the lowest at the points of the further run, among those from at most the 11 highest filled bands to at most the 7 lowest empty ones, with r²SCAN+rVV10's own energies.

At Γ:

| ΔE (eV) | From | To | r² along x, y, z (Å²) | f along x | f along y | f along z | Kind |
| --- | --- | --- | --- | --- | --- | --- | --- |
| 5.577 | V1 (F p 98%) | C1 (In s 65%, F p 15% and F s 11%) | 0.0003, 0.0002, 0.0004 | 0.0004 | 0.0003 | 0.0006 | forbidden |
| 5.625 | V2 (F p 98%) | C1 (In s 65%, F p 15% and F s 11%) | 0.0001, 0.0001, 0.0005 | 0.0001 | 0.0002 | 0.0007 | forbidden |
| 5.642 | V3 (F p 98%) | C1 (In s 65%, F p 15% and F s 11%) | 0.0001, 0.0006, 0.0026 | 0.0002 | 0.0010 | 0.0039 | weak |
| 5.793 | V4 (F p 99%) | C1 (In s 65%, F p 15% and F s 11%) | 0.0000, 0.0010, 0.0039 | 0.0001 | 0.0015 | 0.0059 | weak |
| 5.807 | V5 (F p 99%) | C1 (In s 65%, F p 15% and F s 11%) | 0.0038, 0.0014, 0.0003 | 0.0058 | 0.0021 | 0.0005 | weak |
| 5.859 | V6 (F p 97%) | C1 (In s 65%, F p 15% and F s 11%) | 0.0005, 0.0082, 0.0184 | 0.0008 | 0.0126 | 0.0283 | weak |
| 5.894 | V7 (F p 97%) | C1 (In s 65%, F p 15% and F s 11%) | 0.0000, 0.0014, 0.0108 | 0.0000 | 0.0022 | 0.0166 | weak |
| 5.972 | V8 (F p 97%) | C1 (In s 65%, F p 15% and F s 11%) | 0.0008, 0.0041, 0.0430 | 0.0013 | 0.0064 | 0.0673 | allowed |
| 6.004 | V9 (F p 98%) | C1 (In s 65%, F p 15% and F s 11%) | 0.0000, 0.0027, 0.0082 | 0.0001 | 0.0043 | 0.0129 | weak |
| 6.057 | V10+11 (F p 97%) | C1 (In s 65%, F p 15% and F s 11%) | 0.0310, 0.0003, 0.0011 | 0.0493 | 0.0004 | 0.0017 | weak |
| 6.103 | V1 (F p 98%) | C2 (Ta d 71% and F p 19%) | 0.0006, 0.0001, 0.0000 | 0.0010 | 0.0002 | 0.0000 | forbidden |
| 6.151 | V2 (F p 98%) | C2 (Ta d 71% and F p 19%) | 0.0002, 0.0003, 0.0004 | 0.0003 | 0.0004 | 0.0006 | forbidden |

At (0.4, 0, 0):

| ΔE (eV) | From | To | r² along x, y, z (Å²) | f along x | f along y | f along z | Kind |
| --- | --- | --- | --- | --- | --- | --- | --- |
| 6.030 | V1 (F p 98%) | C1 (Ta d 66%, F p 19% and In s 11%) | 0.0000, 0.0001, 0.0001 | 0.0000 | 0.0001 | 0.0002 | forbidden |
| 6.113 | V2 (F p 99%) | C1 (Ta d 66%, F p 19% and In s 11%) | 0.0001, 0.0006, 0.0010 | 0.0002 | 0.0009 | 0.0015 | weak |
| 6.130 | V3 (F p 98%) | C1 (Ta d 66%, F p 19% and In s 11%) | 0.0001, 0.0001, 0.0005 | 0.0001 | 0.0001 | 0.0008 | forbidden |
| 6.136 | V1 (F p 98%) | C2 (Ta d 74% and F p 19%) | 0.0000, 0.0000, 0.0003 | 0.0000 | 0.0001 | 0.0004 | forbidden |
| 6.202 | V1 (F p 98%) | C3 (Ta d 77% and F p 21%) | 0.0001, 0.0000, 0.0000 | 0.0001 | 0.0000 | 0.0001 | forbidden |
| 6.219 | V2 (F p 99%) | C2 (Ta d 74% and F p 19%) | 0.0001, 0.0006, 0.0002 | 0.0001 | 0.0010 | 0.0003 | weak |
| 6.235 | V4 (F p 99%) | C1 (Ta d 66%, F p 19% and In s 11%) | 0.0012, 0.0003, 0.0004 | 0.0020 | 0.0004 | 0.0007 | weak |
| 6.236 | V3 (F p 98%) | C2 (Ta d 74% and F p 19%) | 0.0001, 0.0001, 0.0000 | 0.0001 | 0.0002 | 0.0000 | forbidden |
| 6.250 | V1 (F p 98%) | C4 (Ta d 66%, F p 18% and In s 11%) | 0.0002, 0.0000, 0.0001 | 0.0004 | 0.0000 | 0.0001 | forbidden |
| 6.270 | V5 (F p 98%) | C1 (Ta d 66%, F p 19% and In s 11%) | 0.0001, 0.0004, 0.0000 | 0.0001 | 0.0007 | 0.0000 | forbidden |
| 6.285 | V2 (F p 99%) | C3 (Ta d 77% and F p 21%) | 0.0000, 0.0000, 0.0000 | 0.0000 | 0.0001 | 0.0000 | forbidden |
| 6.285 | V6 (F p 98%) | C1 (Ta d 66%, F p 19% and In s 11%) | 0.0001, 0.0001, 0.0007 | 0.0001 | 0.0002 | 0.0012 | weak |

The lowest transition, at Γ, goes from F p 98% to In s 65%, F p 15% and F s 11%. It is forbidden. The lowest allowed one at the points listed lies 0.395 eV higher, at Γ.

#### The spectrum

These are rows of VASP's imaginary part, every 0.1 eV and then every 0.5, on the 4×3×2 mesh, from just under the gap, before any shift.

```
  frequency dependent IMAGINARY DIELECTRIC FUNCTION (independent particle, no local field effects) density-density
     E(ev)      X         Y         Z
    5.300000    0.000000    0.000000    0.000000
    5.400000    0.000006    0.000006    0.000019
    5.500000    0.000097    0.000136    0.000418
    5.600000    0.000296    0.000606    0.001785
    5.700000    0.001014    0.001596    0.003971
    5.800000    0.003087    0.007197    0.019909
    5.900000    0.005201    0.011368    0.040105
    6.000000    0.025487    0.021542    0.065168
    6.100000    0.053162    0.068638    0.098438
    6.200000    0.087872    0.144207    0.104998
    6.300000    0.160713    0.166024    0.141477
    6.400000    0.218208    0.198635    0.198441
    6.500000    0.270337    0.293331    0.263193
    6.600000    0.326409    0.389643    0.341611
    6.700000    0.413138    0.469674    0.497717
    6.800000    0.463740    0.574121    0.631656
    6.900000    0.563195    0.671908    0.678447
    7.000000    0.718237    0.690970    0.716283
    7.100000    0.852252    0.852697    0.781839
    7.200000    1.100694    1.068434    0.870284
    7.300000    1.543510    1.430283    1.040472
    7.400000    2.137986    2.009812    1.240108
    7.500000    2.655791    2.513573    1.419397
    7.600000    3.096852    2.774558    1.713634
    7.700000    3.311929    2.815167    2.086509
    7.800000    2.990180    3.029664    2.552596
    7.900000    2.954913    3.086501    2.804271
    8.000000    3.122450    2.986897    2.951824
    8.100000    3.084043    2.968196    3.263079
    8.200000    2.691863    2.831906    3.263095
    8.300000    2.375487    2.685728    2.934028
    8.400000    2.168400    2.407416    2.605695
    8.500000    2.013033    2.142277    2.329059
    8.600000    1.915003    1.900944    2.040510
    8.700000    1.741176    1.724149    1.790908
    8.800000    1.493142    1.515311    1.562138
    8.900000    1.335545    1.357036    1.440765
    9.000000    1.221874    1.285842    1.273794
    9.100000    1.149876    1.219085    1.185072
    9.200000    1.090781    1.143900    1.168507
    9.300000    1.093189    1.134376    1.164654
    9.400000    1.183357    1.199678    1.215661
    9.500000    1.273956    1.276337    1.360103
    9.600000    1.282645    1.337268    1.416531
    9.700000    1.280690    1.505916    1.405010
    9.800000    1.276227    1.664948    1.376062
    9.900000    1.297005    1.688650    1.422914
   10.000000    1.278386    1.649650    1.537270
   10.100000    1.297144    1.704608    1.629053
   10.200000    1.412333    1.714249    1.699773
   10.300000    1.490855    1.646623    1.653700
   10.400000    1.522715    1.606305    1.703228
   10.500000    1.527525    1.558378    1.795668
   10.600000    1.451184    1.442262    1.691380
   10.700000    1.417465    1.402437    1.660818
   10.800000    1.370909    1.472615    1.671929
   10.900000    1.433158    1.550397    1.657774
   11.000000    1.597724    1.595430    1.708678
   11.100000    1.677702    1.617665    1.729488
   11.200000    1.704768    1.632465    1.733688
   11.300000    1.713514    1.721590    1.855200
   11.400000    1.689510    1.686179    1.913884
   11.500000    1.766584    1.627669    1.803372
   11.600000    1.908040    1.732649    1.737631
   11.700000    1.960345    1.832050    1.740926
   11.800000    1.991852    1.891201    1.777215
   11.900000    1.985132    1.841955    1.759638
   12.000000    1.960571    1.810263    1.710552
   12.100000    1.995703    1.784516    1.700386
   12.200000    2.014395    1.786776    1.689433
   12.300000    1.957902    1.891124    1.724637
   12.400000    1.993775    1.945698    1.787942
   12.500000    2.039818    1.937087    1.861662
   12.600000    2.005226    1.953000    1.884718
   12.700000    1.866173    1.951628    1.769080
   12.800000    1.751961    1.899448    1.733551
   12.900000    1.651795    1.869433    1.750103
   13.000000    1.673427    1.848924    1.683532
   13.100000    1.652532    1.802535    1.634868
   13.200000    1.530924    1.648481    1.458562
   13.300000    1.361362    1.457075    1.328864
   13.400000    1.262182    1.331924    1.255073
   13.500000    1.212443    1.188952    1.102798
   13.600000    1.132454    1.063530    1.017315
   13.700000    1.059623    1.018241    0.992450
   13.800000    1.011002    0.964068    0.961494
   13.900000    0.980109    0.915081    0.915436
   14.000000    0.936660    0.897825    0.888112
   14.100000    0.917383    0.897482    0.906772
   14.200000    0.954129    0.872939    0.909839
   14.300000    0.958785    0.864676    0.893611
   14.400000    0.959384    0.868377    0.837510
   14.500000    0.964781    0.855405    0.795150
   14.600000    0.939288    0.838623    0.799410
   14.700000    0.940888    0.852557    0.808535
   14.800000    0.925630    0.857595    0.823320
   14.900000    0.893086    0.838917    0.811506
   15.000000    0.882806    0.819737    0.833152
   15.100000    0.870257    0.801159    0.839332
   15.200000    0.863336    0.808761    0.837287
   15.300000    0.848690    0.801088    0.815843
   15.400000    0.834794    0.788600    0.800636
   15.500000    0.826678    0.787060    0.784852
   16.000000    0.811595    0.799828    0.768343
   16.500000    0.795695    0.772167    0.835425
   17.000000    0.824114    0.830497    0.807306
   17.500000    0.843958    0.839524    0.824346
   18.000000    0.865623    0.873409    0.838989
   18.500000    0.847875    0.855319    0.873740
   19.000000    0.852060    0.868158    0.934866
   19.500000    0.886050    0.883891    0.924271
   20.000000    0.890751    0.903535    0.922338
   20.500000    0.929891    0.921782    0.909042
   21.000000    0.950520    0.929769    0.930990
   21.500000    0.933427    0.929528    0.903680
   22.000000    0.970428    0.941956    0.935766
   22.500000    0.912116    0.886580    0.915148
   23.000000    0.867681    0.866229    0.898625
   23.500000    0.834111    0.881831    0.885062
```

Every transition under 30 eV was moved up by the 1.495 eV that brings the gap to HSE06's, with its dipole kept, and ε₁ was found again. That takes the mean static permittivity from 2.25 to 2.11, with principal values from 2.09 to 2.13.

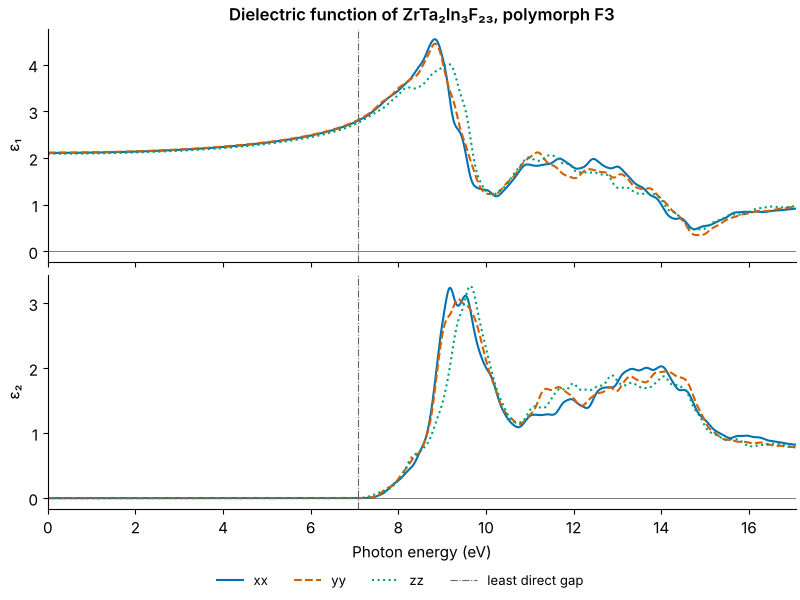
The real (top) and imaginary (bottom) diagonal parts of the dielectric tensor from independent transitions in r²SCAN+rVV10, moved up by 1.49 eV to HSE06's gap, smoothed by 0.05 eV.

The table gives the tensor that results, in the axes above, each value as a mean over 0.02 eV. The complex index is n + ik = √ε, the absorption coefficient is α = 4πk/λ, and the reflectance face on is |(√ε − 1)/(√ε + 1)|². In the table n, k and α are those of the mean of the tensor's diagonal, and R is the mean over its three principal polarisations.

| Energy (eV) | ε₁ xx | ε₁ yy | ε₁ zz | ε₁ xy | ε₁ xz | ε₁ yz | ε₂ xx | ε₂ yy | ε₂ zz | ε₂ xy | ε₂ xz | ε₂ yz | n | k | α (1/µm) | R (%) |
| --- | --- | --- | --- | --- | --- | --- | --- | --- | --- | --- | --- | --- | --- | --- | --- | --- |
| 0.0 | 2.11 | 2.12 | 2.09 | -0.01 | 0.00 | 0.00 | 0.00 | 0.00 | 0.00 | 0.00 | 0.00 | 0.00 | 1.452 | 0.000 | 0.00 | 3.4 |
| 0.5 | 2.11 | 2.12 | 2.10 | -0.01 | 0.00 | 0.00 | 0.00 | 0.00 | 0.00 | 0.00 | 0.00 | 0.00 | 1.453 | 0.000 | 0.00 | 3.4 |
| 1.0 | 2.12 | 2.13 | 2.10 | -0.01 | 0.00 | 0.00 | 0.00 | 0.00 | 0.00 | 0.00 | 0.00 | 0.00 | 1.454 | 0.000 | 0.00 | 3.4 |
| 1.5 | 2.13 | 2.13 | 2.11 | -0.01 | 0.00 | 0.00 | 0.00 | 0.00 | 0.00 | 0.00 | 0.00 | 0.00 | 1.457 | 0.000 | 0.00 | 3.5 |
| 2.0 | 2.14 | 2.15 | 2.12 | -0.01 | 0.00 | 0.00 | 0.00 | 0.00 | 0.00 | 0.00 | 0.00 | 0.00 | 1.462 | 0.000 | 0.00 | 3.5 |
| 2.5 | 2.16 | 2.16 | 2.14 | -0.01 | 0.00 | 0.00 | 0.00 | 0.00 | 0.00 | 0.00 | 0.00 | 0.00 | 1.467 | 0.000 | 0.00 | 3.6 |
| 3.0 | 2.18 | 2.19 | 2.16 | -0.02 | 0.00 | 0.01 | 0.00 | 0.00 | 0.00 | 0.00 | 0.00 | 0.00 | 1.475 | 0.000 | 0.00 | 3.7 |
| 3.5 | 2.21 | 2.21 | 2.18 | -0.02 | 0.00 | 0.01 | 0.00 | 0.00 | 0.00 | 0.00 | 0.00 | 0.00 | 1.484 | 0.000 | 0.00 | 3.8 |
| 4.0 | 2.24 | 2.25 | 2.22 | -0.02 | 0.00 | 0.01 | 0.00 | 0.00 | 0.00 | 0.00 | 0.00 | 0.00 | 1.495 | 0.000 | 0.00 | 3.9 |
| 4.5 | 2.28 | 2.29 | 2.26 | -0.02 | 0.00 | 0.01 | 0.00 | 0.00 | 0.00 | 0.00 | 0.00 | 0.00 | 1.509 | 0.000 | 0.00 | 4.1 |
| 5.0 | 2.33 | 2.34 | 2.31 | -0.02 | 0.00 | 0.01 | 0.00 | 0.00 | 0.00 | 0.00 | 0.00 | 0.00 | 1.525 | 0.000 | 0.00 | 4.3 |
| 5.5 | 2.40 | 2.41 | 2.37 | -0.02 | 0.00 | 0.01 | 0.00 | 0.00 | 0.00 | 0.00 | 0.00 | 0.00 | 1.547 | 0.000 | 0.00 | 4.6 |
| 6.0 | 2.48 | 2.49 | 2.45 | -0.02 | 0.00 | 0.01 | 0.00 | 0.00 | 0.00 | 0.00 | 0.00 | 0.00 | 1.574 | 0.000 | 0.00 | 5.0 |
| 6.1 | 2.50 | 2.52 | 2.47 | -0.02 | 0.00 | 0.01 | 0.00 | 0.00 | 0.00 | 0.00 | 0.00 | 0.00 | 1.580 | 0.000 | 0.00 | 5.1 |
| 6.2 | 2.53 | 2.54 | 2.49 | -0.02 | 0.00 | 0.01 | 0.00 | 0.00 | 0.00 | 0.00 | 0.00 | 0.00 | 1.586 | 0.000 | 0.00 | 5.1 |
| 6.3 | 2.55 | 2.56 | 2.51 | -0.02 | 0.00 | 0.01 | 0.00 | 0.00 | 0.00 | 0.00 | 0.00 | 0.00 | 1.594 | 0.000 | 0.00 | 5.2 |
| 6.4 | 2.57 | 2.58 | 2.53 | -0.02 | 0.00 | 0.01 | 0.00 | 0.00 | 0.00 | 0.00 | 0.00 | 0.00 | 1.601 | 0.000 | 0.00 | 5.3 |
| 6.5 | 2.60 | 2.61 | 2.56 | -0.03 | 0.00 | 0.01 | 0.00 | 0.00 | 0.00 | 0.00 | 0.00 | 0.00 | 1.609 | 0.000 | 0.00 | 5.5 |
| 6.6 | 2.63 | 2.64 | 2.58 | -0.03 | 0.00 | 0.01 | 0.00 | 0.00 | 0.00 | 0.00 | 0.00 | 0.00 | 1.618 | 0.000 | 0.00 | 5.6 |
| 6.7 | 2.66 | 2.67 | 2.61 | -0.03 | 0.00 | 0.01 | 0.00 | 0.00 | 0.00 | 0.00 | 0.00 | 0.00 | 1.627 | 0.000 | 0.00 | 5.7 |
| 6.8 | 2.69 | 2.70 | 2.65 | -0.03 | 0.00 | 0.01 | 0.00 | 0.00 | 0.00 | 0.00 | 0.00 | 0.00 | 1.637 | 0.000 | 0.00 | 5.8 |
| 6.9 | 2.73 | 2.74 | 2.68 | -0.03 | 0.00 | 0.01 | 0.00 | 0.00 | 0.00 | 0.00 | 0.00 | 0.00 | 1.648 | 0.000 | 0.00 | 6.0 |
| 7.0 | 2.77 | 2.78 | 2.72 | -0.03 | 0.00 | 0.01 | 0.00 | 0.00 | 0.00 | 0.00 | 0.00 | 0.00 | 1.660 | 0.000 | 0.00 | 6.2 |
| 7.1 | 2.81 | 2.83 | 2.76 | -0.03 | 0.00 | 0.01 | 0.00 | 0.00 | 0.00 | 0.00 | 0.00 | 0.00 | 1.673 | 0.000 | 0.02 | 6.3 |
| 7.2 | 2.86 | 2.88 | 2.82 | -0.03 | 0.00 | 0.01 | 0.00 | 0.00 | 0.00 | 0.00 | 0.00 | 0.00 | 1.689 | 0.001 | 0.05 | 6.6 |
| 7.3 | 2.92 | 2.94 | 2.88 | -0.03 | 0.00 | 0.01 | 0.00 | 0.01 | 0.02 | 0.00 | 0.00 | 0.01 | 1.706 | 0.003 | 0.23 | 6.8 |
| 7.4 | 2.99 | 3.00 | 2.93 | -0.03 | 0.00 | 0.00 | 0.01 | 0.01 | 0.04 | 0.00 | 0.00 | 0.00 | 1.724 | 0.006 | 0.42 | 7.1 |
| 7.5 | 3.07 | 3.09 | 2.99 | -0.04 | 0.00 | 0.01 | 0.03 | 0.02 | 0.07 | 0.00 | 0.00 | -0.01 | 1.746 | 0.011 | 0.85 | 7.4 |
| 7.6 | 3.14 | 3.19 | 3.04 | -0.04 | -0.01 | 0.01 | 0.05 | 0.07 | 0.10 | -0.01 | 0.00 | 0.00 | 1.768 | 0.021 | 1.62 | 7.7 |
| 7.7 | 3.24 | 3.25 | 3.10 | -0.03 | -0.02 | 0.00 | 0.09 | 0.15 | 0.11 | -0.01 | -0.01 | -0.01 | 1.788 | 0.032 | 2.51 | 8.0 |
| 7.8 | 3.32 | 3.30 | 3.19 | -0.02 | -0.01 | 0.01 | 0.16 | 0.17 | 0.14 | -0.01 | -0.03 | -0.02 | 1.808 | 0.044 | 3.47 | 8.3 |
| 7.9 | 3.38 | 3.40 | 3.28 | -0.02 | 0.01 | 0.04 | 0.22 | 0.20 | 0.20 | 0.02 | -0.03 | -0.02 | 1.832 | 0.057 | 4.58 | 8.7 |
| 8.0 | 3.45 | 3.51 | 3.35 | -0.04 | 0.02 | 0.04 | 0.27 | 0.30 | 0.27 | 0.02 | -0.02 | 0.01 | 1.855 | 0.075 | 6.09 | 9.0 |
| 8.1 | 3.54 | 3.57 | 3.46 | -0.05 | 0.00 | 0.03 | 0.33 | 0.39 | 0.35 | 0.03 | -0.02 | 0.01 | 1.879 | 0.095 | 7.77 | 9.4 |
| 8.2 | 3.62 | 3.64 | 3.53 | -0.07 | 0.02 | 0.00 | 0.42 | 0.48 | 0.51 | 0.03 | -0.05 | 0.01 | 1.900 | 0.123 | 10.22 | 9.8 |
| 8.3 | 3.72 | 3.71 | 3.50 | -0.08 | 0.05 | 0.00 | 0.47 | 0.58 | 0.64 | 0.02 | -0.03 | -0.02 | 1.915 | 0.147 | 12.33 | 10.1 |
| 8.4 | 3.87 | 3.75 | 3.49 | -0.09 | 0.05 | 0.02 | 0.57 | 0.67 | 0.68 | 0.02 | -0.02 | -0.02 | 1.931 | 0.166 | 14.13 | 10.4 |
| 8.5 | 3.99 | 3.87 | 3.54 | -0.12 | 0.07 | 0.01 | 0.73 | 0.70 | 0.72 | 0.03 | -0.01 | -0.04 | 1.958 | 0.184 | 15.82 | 10.8 |
| 8.6 | 4.14 | 4.07 | 3.61 | -0.18 | 0.08 | 0.08 | 0.86 | 0.86 | 0.78 | -0.01 | 0.04 | -0.09 | 1.996 | 0.209 | 18.24 | 11.5 |
| 8.7 | 4.39 | 4.24 | 3.72 | -0.18 | 0.04 | 0.16 | 1.12 | 1.07 | 0.87 | -0.10 | 0.07 | -0.02 | 2.044 | 0.250 | 22.03 | 12.3 |
| 8.8 | 4.56 | 4.47 | 3.84 | -0.13 | 0.02 | 0.13 | 1.57 | 1.46 | 1.05 | -0.15 | 0.07 | 0.07 | 2.096 | 0.324 | 28.93 | 13.4 |
| 8.9 | 4.53 | 4.43 | 3.88 | -0.11 | -0.02 | 0.08 | 2.18 | 2.05 | 1.25 | -0.18 | 0.09 | 0.07 | 2.113 | 0.432 | 38.95 | 14.4 |
| 9.0 | 4.19 | 4.13 | 3.95 | -0.02 | -0.10 | 0.13 | 2.68 | 2.54 | 1.43 | -0.25 | 0.06 | 0.06 | 2.090 | 0.530 | 48.38 | 15.0 |
| 9.1 | 3.80 | 3.66 | 4.02 | 0.14 | -0.13 | 0.13 | 3.11 | 2.77 | 1.73 | -0.18 | -0.08 | 0.18 | 2.052 | 0.618 | 57.00 | 15.5 |
| 9.2 | 3.06 | 3.39 | 4.02 | 0.15 | -0.01 | 0.04 | 3.30 | 2.83 | 2.11 | 0.01 | -0.13 | 0.24 | 1.991 | 0.690 | 64.38 | 15.8 |
| 9.3 | 2.66 | 3.11 | 3.81 | 0.01 | 0.05 | -0.09 | 2.98 | 3.04 | 2.57 | 0.10 | -0.11 | 0.24 | 1.934 | 0.740 | 69.78 | 15.7 |
| 9.4 | 2.59 | 2.64 | 3.40 | -0.14 | 0.11 | -0.18 | 2.96 | 3.07 | 2.81 | 0.02 | -0.09 | 0.14 | 1.870 | 0.787 | 75.02 | 15.7 |
| 9.5 | 2.31 | 2.39 | 3.17 | -0.11 | 0.16 | -0.18 | 3.13 | 2.98 | 2.97 | -0.10 | -0.04 | 0.04 | 1.821 | 0.831 | 80.02 | 15.9 |
| 9.6 | 1.75 | 2.09 | 2.73 | -0.08 | 0.17 | -0.13 | 3.08 | 2.97 | 3.28 | -0.09 | 0.05 | -0.02 | 1.730 | 0.898 | 87.37 | 16.4 |
| 9.7 | 1.43 | 1.80 | 2.08 | -0.10 | 0.10 | -0.11 | 2.67 | 2.84 | 3.26 | -0.15 | 0.10 | -0.03 | 1.610 | 0.907 | 89.21 | 15.7 |
| 9.8 | 1.36 | 1.52 | 1.62 | -0.03 | 0.07 | -0.08 | 2.36 | 2.67 | 2.90 | -0.23 | 0.06 | -0.07 | 1.507 | 0.878 | 87.24 | 14.5 |
| 9.9 | 1.33 | 1.31 | 1.44 | 0.09 | 0.12 | -0.06 | 2.16 | 2.39 | 2.59 | -0.22 | 0.09 | -0.06 | 1.433 | 0.831 | 83.35 | 13.3 |
| 10.0 | 1.33 | 1.24 | 1.28 | 0.14 | 0.10 | -0.05 | 2.00 | 2.12 | 2.31 | -0.13 | 0.18 | -0.12 | 1.374 | 0.780 | 79.09 | 12.0 |
| 10.1 | 1.28 | 1.23 | 1.23 | 0.16 | -0.03 | 0.04 | 1.91 | 1.89 | 2.03 | -0.09 | 0.20 | -0.13 | 1.333 | 0.729 | 74.64 | 10.8 |
| 10.2 | 1.18 | 1.23 | 1.21 | 0.17 | -0.07 | 0.12 | 1.73 | 1.71 | 1.77 | 0.01 | 0.12 | -0.08 | 1.289 | 0.675 | 69.75 | 9.6 |
| 10.3 | 1.20 | 1.26 | 1.30 | 0.07 | -0.05 | 0.13 | 1.48 | 1.51 | 1.56 | 0.06 | 0.08 | 0.03 | 1.269 | 0.597 | 62.32 | 7.8 |
| 10.4 | 1.30 | 1.39 | 1.37 | 0.03 | -0.03 | 0.06 | 1.33 | 1.35 | 1.43 | 0.01 | 0.08 | 0.07 | 1.280 | 0.536 | 56.46 | 6.7 |
| 10.5 | 1.40 | 1.50 | 1.46 | 0.06 | -0.02 | 0.02 | 1.21 | 1.28 | 1.26 | 0.02 | 0.10 | 0.05 | 1.298 | 0.483 | 51.39 | 5.8 |
| 10.6 | 1.51 | 1.57 | 1.62 | 0.01 | -0.06 | 0.01 | 1.14 | 1.21 | 1.18 | 0.05 | 0.14 | 0.02 | 1.329 | 0.444 | 47.69 | 5.5 |
| 10.7 | 1.63 | 1.69 | 1.74 | 0.00 | -0.12 | 0.05 | 1.09 | 1.14 | 1.17 | 0.04 | 0.11 | 0.02 | 1.364 | 0.415 | 45.05 | 5.3 |
| 10.8 | 1.78 | 1.84 | 1.85 | -0.05 | -0.13 | 0.05 | 1.10 | 1.14 | 1.16 | 0.05 | 0.06 | 0.06 | 1.410 | 0.402 | 43.97 | 5.5 |
| 10.9 | 1.87 | 1.95 | 1.99 | -0.09 | -0.11 | 0.04 | 1.19 | 1.20 | 1.22 | -0.01 | 0.03 | 0.09 | 1.453 | 0.415 | 45.81 | 6.1 |
| 11.0 | 1.86 | 2.02 | 2.02 | -0.06 | -0.10 | -0.01 | 1.27 | 1.28 | 1.37 | -0.05 | 0.05 | 0.10 | 1.471 | 0.444 | 49.49 | 6.7 |
| 11.1 | 1.84 | 2.09 | 1.96 | -0.08 | -0.16 | -0.01 | 1.29 | 1.34 | 1.42 | -0.07 | 0.04 | 0.07 | 1.473 | 0.458 | 51.53 | 6.9 |
| 11.2 | 1.84 | 2.14 | 1.93 | -0.03 | -0.17 | -0.02 | 1.28 | 1.52 | 1.41 | -0.14 | -0.06 | 0.10 | 1.482 | 0.473 | 53.66 | 7.2 |
| 11.3 | 1.86 | 2.03 | 1.97 | 0.07 | -0.09 | -0.05 | 1.28 | 1.67 | 1.38 | -0.12 | -0.10 | 0.10 | 1.480 | 0.487 | 55.73 | 7.3 |
| 11.4 | 1.87 | 1.89 | 2.06 | 0.09 | -0.04 | -0.11 | 1.30 | 1.69 | 1.43 | -0.03 | -0.06 | 0.11 | 1.479 | 0.497 | 57.47 | 7.5 |
| 11.5 | 1.89 | 1.85 | 2.07 | 0.04 | -0.06 | -0.16 | 1.28 | 1.65 | 1.54 | 0.02 | -0.02 | 0.03 | 1.480 | 0.504 | 58.71 | 7.6 |
| 11.6 | 1.97 | 1.81 | 2.03 | -0.01 | -0.10 | -0.13 | 1.30 | 1.71 | 1.64 | 0.01 | -0.05 | -0.04 | 1.486 | 0.521 | 61.24 | 7.9 |
| 11.7 | 2.00 | 1.70 | 1.92 | -0.04 | -0.07 | -0.07 | 1.42 | 1.71 | 1.70 | -0.02 | -0.09 | -0.06 | 1.475 | 0.546 | 64.77 | 8.2 |
| 11.8 | 1.93 | 1.63 | 1.86 | -0.02 | -0.04 | -0.06 | 1.50 | 1.65 | 1.65 | -0.07 | -0.09 | -0.04 | 1.452 | 0.550 | 65.77 | 8.1 |
| 11.9 | 1.88 | 1.61 | 1.90 | 0.00 | -0.02 | -0.08 | 1.52 | 1.60 | 1.71 | -0.07 | -0.10 | -0.07 | 1.451 | 0.555 | 66.91 | 8.1 |
| 12.0 | 1.79 | 1.56 | 1.76 | 0.02 | 0.02 | -0.02 | 1.52 | 1.55 | 1.79 | -0.09 | -0.09 | -0.12 | 1.424 | 0.569 | 69.23 | 8.1 |
| 12.1 | 1.77 | 1.59 | 1.68 | 0.04 | 0.03 | 0.05 | 1.45 | 1.44 | 1.68 | -0.05 | -0.03 | -0.09 | 1.404 | 0.542 | 66.49 | 7.6 |
| 12.2 | 1.79 | 1.70 | 1.71 | 0.04 | -0.03 | 0.08 | 1.42 | 1.41 | 1.67 | -0.05 | -0.03 | -0.04 | 1.419 | 0.528 | 65.28 | 7.4 |
| 12.3 | 1.85 | 1.76 | 1.69 | 0.04 | -0.01 | 0.07 | 1.37 | 1.48 | 1.67 | 0.00 | -0.08 | 0.00 | 1.430 | 0.527 | 65.74 | 7.5 |
| 12.4 | 1.98 | 1.76 | 1.69 | -0.02 | 0.01 | 0.06 | 1.44 | 1.55 | 1.66 | -0.03 | -0.05 | 0.02 | 1.448 | 0.535 | 67.24 | 7.8 |
| 12.5 | 1.98 | 1.74 | 1.70 | 0.01 | 0.00 | 0.05 | 1.61 | 1.60 | 1.71 | -0.08 | -0.05 | 0.04 | 1.457 | 0.562 | 71.24 | 8.3 |
| 12.6 | 1.89 | 1.70 | 1.65 | 0.05 | 0.00 | 0.04 | 1.68 | 1.63 | 1.73 | -0.06 | -0.04 | 0.07 | 1.444 | 0.582 | 74.30 | 8.5 |
| 12.7 | 1.82 | 1.70 | 1.66 | 0.03 | -0.04 | 0.00 | 1.70 | 1.63 | 1.74 | -0.02 | -0.06 | 0.08 | 1.440 | 0.588 | 75.65 | 8.6 |
| 12.8 | 1.79 | 1.67 | 1.64 | -0.01 | -0.03 | -0.04 | 1.71 | 1.72 | 1.86 | -0.04 | -0.13 | 0.06 | 1.439 | 0.613 | 79.52 | 9.0 |
| 12.9 | 1.78 | 1.56 | 1.45 | 0.00 | 0.06 | -0.04 | 1.69 | 1.68 | 1.91 | -0.11 | -0.15 | 0.03 | 1.409 | 0.625 | 81.66 | 9.1 |
| 13.0 | 1.84 | 1.63 | 1.36 | 0.06 | 0.12 | -0.03 | 1.78 | 1.63 | 1.80 | -0.12 | -0.11 | 0.03 | 1.409 | 0.615 | 81.02 | 8.9 |
| 13.1 | 1.76 | 1.67 | 1.36 | 0.14 | 0.14 | -0.03 | 1.91 | 1.74 | 1.74 | -0.11 | -0.07 | 0.04 | 1.414 | 0.635 | 84.32 | 9.3 |
| 13.2 | 1.66 | 1.60 | 1.38 | 0.17 | 0.16 | -0.06 | 1.95 | 1.84 | 1.74 | -0.01 | -0.02 | 0.05 | 1.405 | 0.656 | 87.77 | 9.7 |
| 13.3 | 1.56 | 1.47 | 1.34 | 0.10 | 0.15 | -0.11 | 1.99 | 1.89 | 1.78 | 0.04 | 0.05 | 0.01 | 1.386 | 0.681 | 91.81 | 10.0 |
| 13.4 | 1.45 | 1.38 | 1.26 | 0.09 | 0.10 | -0.09 | 1.98 | 1.84 | 1.76 | 0.02 | 0.08 | -0.04 | 1.354 | 0.687 | 93.31 | 10.0 |
| 13.5 | 1.41 | 1.35 | 1.24 | 0.08 | 0.07 | -0.07 | 1.96 | 1.81 | 1.71 | 0.06 | 0.10 | -0.08 | 1.340 | 0.681 | 93.19 | 9.8 |
| 13.6 | 1.36 | 1.32 | 1.24 | 0.05 | 0.01 | -0.01 | 2.00 | 1.78 | 1.70 | 0.05 | 0.11 | -0.10 | 1.332 | 0.685 | 94.45 | 9.8 |
| 13.7 | 1.24 | 1.36 | 1.23 | 0.04 | -0.05 | 0.04 | 2.01 | 1.79 | 1.69 | 0.06 | 0.06 | -0.08 | 1.325 | 0.691 | 95.91 | 9.9 |
| 13.8 | 1.18 | 1.34 | 1.25 | 0.00 | -0.02 | 0.07 | 1.96 | 1.90 | 1.73 | 0.05 | -0.01 | -0.05 | 1.323 | 0.704 | 98.48 | 10.2 |
| 13.9 | 1.14 | 1.21 | 1.21 | -0.01 | 0.01 | 0.08 | 2.00 | 1.94 | 1.79 | 0.04 | 0.02 | 0.01 | 1.311 | 0.729 | 102.72 | 10.7 |
| 14.0 | 1.01 | 1.13 | 1.13 | -0.03 | -0.01 | 0.05 | 2.04 | 1.94 | 1.87 | 0.01 | 0.01 | 0.04 | 1.289 | 0.755 | 107.19 | 11.3 |
| 14.1 | 0.84 | 1.04 | 0.95 | 0.01 | 0.00 | 0.04 | 1.99 | 1.96 | 1.88 | -0.02 | -0.02 | 0.07 | 1.246 | 0.780 | 111.47 | 11.9 |
| 14.2 | 0.73 | 0.93 | 0.86 | 0.02 | 0.04 | -0.03 | 1.86 | 1.95 | 1.76 | 0.02 | -0.03 | 0.08 | 1.199 | 0.774 | 111.36 | 11.8 |
| 14.3 | 0.69 | 0.83 | 0.86 | -0.01 | 0.08 | -0.06 | 1.75 | 1.89 | 1.73 | 0.01 | 0.00 | 0.02 | 1.173 | 0.764 | 110.68 | 11.6 |
| 14.4 | 0.71 | 0.77 | 0.76 | -0.01 | 0.08 | -0.04 | 1.65 | 1.87 | 1.75 | 0.00 | 0.04 | 0.00 | 1.152 | 0.762 | 111.23 | 11.6 |
| 14.5 | 0.70 | 0.66 | 0.66 | -0.02 | 0.07 | -0.04 | 1.67 | 1.85 | 1.68 | -0.03 | 0.09 | -0.01 | 1.127 | 0.771 | 113.25 | 11.9 |
| 14.6 | 0.59 | 0.51 | 0.54 | 0.02 | 0.01 | 0.00 | 1.65 | 1.80 | 1.63 | -0.03 | 0.13 | -0.04 | 1.078 | 0.785 | 116.22 | 12.6 |
| 14.7 | 0.48 | 0.37 | 0.45 | 0.01 | -0.07 | 0.04 | 1.52 | 1.64 | 1.45 | -0.01 | 0.11 | 0.02 | 1.007 | 0.762 | 113.54 | 12.6 |
| 14.8 | 0.48 | 0.35 | 0.49 | 0.00 | -0.09 | -0.02 | 1.36 | 1.45 | 1.32 | -0.02 | 0.05 | 0.04 | 0.970 | 0.709 | 106.42 | 11.5 |
| 14.9 | 0.53 | 0.36 | 0.47 | 0.02 | -0.08 | -0.02 | 1.26 | 1.33 | 1.25 | -0.03 | 0.01 | 0.02 | 0.950 | 0.672 | 101.56 | 10.7 |
| 15.0 | 0.55 | 0.37 | 0.48 | 0.04 | -0.05 | -0.03 | 1.21 | 1.18 | 1.10 | -0.03 | -0.02 | 0.03 | 0.927 | 0.626 | 95.25 | 9.8 |
| 15.1 | 0.56 | 0.45 | 0.58 | 0.05 | -0.03 | -0.05 | 1.13 | 1.06 | 1.01 | -0.01 | -0.02 | 0.02 | 0.927 | 0.576 | 88.10 | 8.4 |
| 15.2 | 0.60 | 0.52 | 0.64 | 0.05 | -0.01 | -0.05 | 1.05 | 1.02 | 0.99 | 0.00 | -0.03 | -0.01 | 0.939 | 0.543 | 83.71 | 7.4 |
| 15.3 | 0.65 | 0.56 | 0.66 | 0.04 | 0.01 | -0.04 | 1.01 | 0.96 | 0.96 | 0.02 | -0.01 | -0.02 | 0.945 | 0.517 | 80.18 | 6.7 |
| 15.4 | 0.69 | 0.62 | 0.70 | 0.02 | 0.00 | -0.02 | 0.98 | 0.91 | 0.91 | 0.04 | 0.01 | -0.02 | 0.955 | 0.489 | 76.40 | 6.0 |
| 15.5 | 0.73 | 0.69 | 0.76 | -0.01 | 0.00 | -0.02 | 0.93 | 0.90 | 0.89 | 0.03 | 0.00 | 0.00 | 0.972 | 0.466 | 73.23 | 5.3 |
| 15.6 | 0.81 | 0.72 | 0.80 | -0.01 | 0.01 | -0.05 | 0.92 | 0.90 | 0.91 | 0.00 | 0.01 | -0.01 | 0.992 | 0.458 | 72.36 | 5.0 |
| 15.7 | 0.84 | 0.75 | 0.80 | 0.00 | -0.01 | -0.03 | 0.96 | 0.87 | 0.91 | -0.01 | 0.02 | -0.05 | 1.001 | 0.456 | 72.52 | 4.9 |
| 15.8 | 0.84 | 0.79 | 0.78 | 0.01 | -0.02 | 0.00 | 0.96 | 0.87 | 0.89 | 0.00 | 0.02 | -0.04 | 1.003 | 0.452 | 72.30 | 4.8 |
| 15.9 | 0.86 | 0.80 | 0.79 | 0.00 | -0.03 | 0.00 | 0.96 | 0.87 | 0.83 | 0.00 | 0.01 | -0.02 | 1.006 | 0.441 | 71.08 | 4.6 |
| 16.0 | 0.84 | 0.82 | 0.85 | 0.01 | -0.03 | -0.01 | 0.96 | 0.86 | 0.79 | -0.01 | -0.01 | -0.02 | 1.010 | 0.431 | 69.93 | 4.4 |
| 16.1 | 0.85 | 0.85 | 0.90 | 0.01 | -0.01 | 0.00 | 0.94 | 0.84 | 0.80 | 0.00 | -0.01 | -0.03 | 1.020 | 0.421 | 68.65 | 4.2 |
| 16.2 | 0.86 | 0.87 | 0.92 | 0.00 | -0.01 | 0.01 | 0.94 | 0.85 | 0.81 | -0.01 | -0.01 | -0.02 | 1.030 | 0.421 | 69.17 | 4.2 |
| 16.3 | 0.84 | 0.86 | 0.93 | 0.01 | -0.01 | 0.00 | 0.93 | 0.86 | 0.82 | -0.01 | -0.01 | 0.00 | 1.028 | 0.423 | 69.82 | 4.2 |
| 16.4 | 0.85 | 0.86 | 0.95 | 0.01 | 0.00 | -0.01 | 0.89 | 0.84 | 0.81 | -0.01 | -0.01 | -0.01 | 1.028 | 0.412 | 68.48 | 4.0 |
| 16.5 | 0.87 | 0.88 | 0.97 | 0.02 | 0.00 | -0.01 | 0.88 | 0.82 | 0.83 | -0.01 | 0.00 | -0.03 | 1.034 | 0.408 | 68.31 | 3.9 |
| 16.6 | 0.87 | 0.90 | 0.96 | 0.01 | 0.00 | 0.01 | 0.87 | 0.80 | 0.84 | 0.00 | 0.00 | -0.03 | 1.036 | 0.404 | 67.90 | 3.8 |
| 16.7 | 0.89 | 0.92 | 0.95 | 0.01 | 0.00 | 0.02 | 0.86 | 0.81 | 0.84 | -0.01 | 0.01 | -0.03 | 1.039 | 0.403 | 68.15 | 3.8 |
| 16.8 | 0.89 | 0.92 | 0.94 | 0.02 | -0.01 | 0.03 | 0.85 | 0.80 | 0.81 | -0.01 | 0.01 | -0.02 | 1.036 | 0.396 | 67.41 | 3.7 |
| 16.9 | 0.90 | 0.94 | 0.96 | 0.03 | -0.02 | 0.03 | 0.84 | 0.79 | 0.80 | -0.01 | 0.01 | 0.00 | 1.041 | 0.388 | 66.49 | 3.5 |
| 17.0 | 0.91 | 0.96 | 0.96 | 0.02 | -0.02 | 0.02 | 0.83 | 0.79 | 0.78 | 0.01 | 0.00 | 0.01 | 1.044 | 0.383 | 65.96 | 3.4 |
| 17.5 | 1.00 | 1.00 | 1.05 | 0.03 | -0.01 | -0.01 | 0.81 | 0.80 | 0.77 | -0.03 | -0.02 | 0.01 | 1.075 | 0.369 | 65.53 | 3.2 |
| 18.0 | 1.04 | 1.05 | 1.06 | 0.02 | 0.03 | 0.00 | 0.80 | 0.77 | 0.83 | 0.02 | -0.01 | 0.00 | 1.089 | 0.368 | 67.14 | 3.2 |
| 18.5 | 1.04 | 1.07 | 1.06 | 0.02 | 0.02 | 0.00 | 0.82 | 0.83 | 0.81 | 0.01 | 0.00 | 0.00 | 1.094 | 0.375 | 70.33 | 3.3 |
| 19.0 | 1.05 | 1.07 | 1.10 | 0.00 | 0.01 | -0.01 | 0.84 | 0.84 | 0.82 | 0.01 | -0.01 | 0.00 | 1.102 | 0.379 | 72.95 | 3.4 |
| 19.5 | 1.03 | 1.03 | 1.14 | 0.00 | 0.00 | -0.02 | 0.86 | 0.87 | 0.84 | 0.01 | 0.03 | 0.01 | 1.104 | 0.389 | 76.84 | 3.6 |
| 20.0 | 1.02 | 1.02 | 1.08 | 0.00 | 0.03 | -0.02 | 0.85 | 0.86 | 0.87 | 0.00 | -0.01 | 0.01 | 1.093 | 0.393 | 79.62 | 3.6 |
| 20.5 | 1.04 | 1.02 | 1.07 | 0.02 | 0.01 | -0.04 | 0.85 | 0.87 | 0.94 | 0.00 | 0.01 | -0.01 | 1.098 | 0.403 | 83.80 | 3.8 |
| 21.0 | 0.99 | 0.99 | 0.99 | -0.02 | 0.00 | -0.01 | 0.89 | 0.89 | 0.92 | 0.02 | 0.03 | -0.03 | 1.079 | 0.416 | 88.65 | 4.0 |
| 21.5 | 1.00 | 0.96 | 0.97 | -0.02 | -0.04 | 0.00 | 0.89 | 0.90 | 0.92 | -0.02 | 0.03 | -0.01 | 1.074 | 0.421 | 91.79 | 4.1 |
| 22.0 | 0.96 | 0.95 | 0.92 | 0.00 | -0.01 | 0.01 | 0.93 | 0.92 | 0.91 | -0.02 | 0.01 | -0.04 | 1.063 | 0.433 | 96.48 | 4.3 |
| 22.5 | 0.92 | 0.90 | 0.92 | 0.01 | -0.03 | 0.00 | 0.95 | 0.93 | 0.93 | 0.01 | 0.00 | -0.02 | 1.054 | 0.444 | 101.31 | 4.5 |
| 23.0 | 0.87 | 0.87 | 0.89 | 0.01 | -0.02 | 0.04 | 0.93 | 0.93 | 0.91 | 0.00 | -0.01 | 0.00 | 1.036 | 0.445 | 103.81 | 4.6 |
| 23.5 | 0.82 | 0.86 | 0.87 | 0.02 | -0.02 | 0.01 | 0.97 | 0.94 | 0.94 | -0.01 | -0.01 | -0.01 | 1.030 | 0.462 | 109.96 | 4.9 |
| 24.0 | 0.71 | 0.78 | 0.83 | 0.02 | -0.03 | 0.02 | 0.91 | 0.89 | 0.92 | 0.02 | -0.01 | 0.00 | 0.991 | 0.457 | 111.15 | 5.0 |
| 24.5 | 0.70 | 0.75 | 0.75 | 0.01 | -0.01 | 0.02 | 0.87 | 0.87 | 0.90 | -0.02 | 0.00 | 0.00 | 0.969 | 0.453 | 112.46 | 5.1 |
| 25.0 | 0.67 | 0.70 | 0.70 | 0.00 | 0.00 | 0.03 | 0.83 | 0.88 | 0.88 | -0.02 | 0.00 | 0.01 | 0.947 | 0.457 | 115.91 | 5.3 |

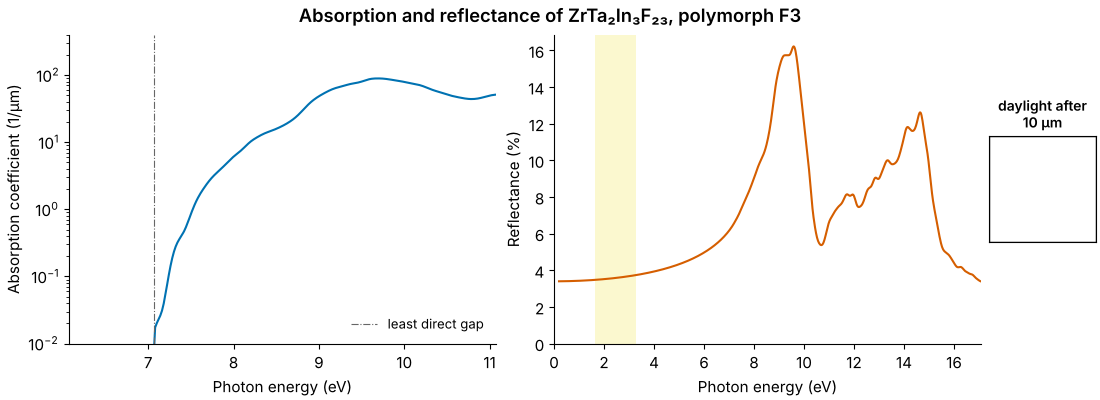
The absorption coefficient of the mean permittivity (left), and the reflectance face on as a mean over polarisations, smoothed by 0.05 eV (middle), moved up by 1.49 eV to HSE06's gap. Yellow marks the visible range. The square is the colour of daylight after 10 µm of the crystal, with no loss to reflection.

Daylight that has passed 10 µm of the crystal has the CIELAB coordinates L* 100, a* 0, b* 0, which is colourless. With no shift it has L* 100, a* 0, b* 0, which is colourless. Daylight and the eye are the CIE's standards, D65 and the observer of 1931.

These are the most prominent peaks of the mean ε₂ between bands below 17 eV, after smoothing by 0.1 eV. The shares are those of the transitions within 0.25 eV of each, by the shells on which they start and end.

| Energy (eV) | ε₂ | Largest shares |
| --- | --- | --- |
| 9.54 | 3.02 | F p → Ta d 49%, F p → F p 18% and F p → In s 15% |
| 14.02 | 1.93 | F p → Ta d 32%, F p → F p 22% and F p → In p 12% |

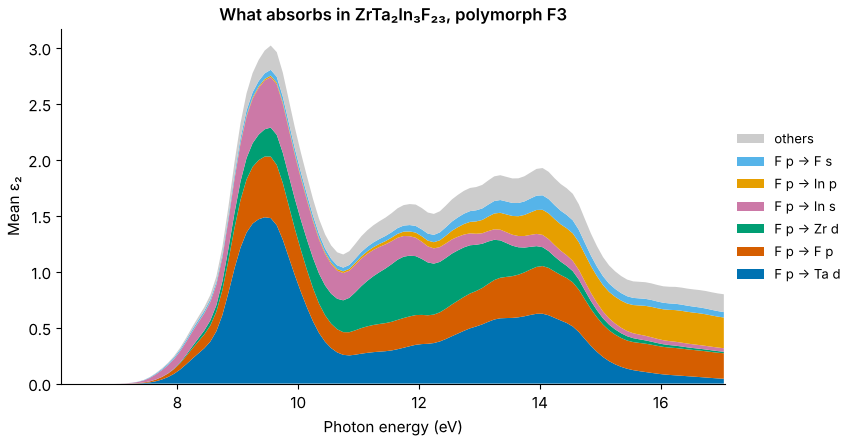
The mean ε₂, moved up by 1.49 eV to HSE06's gap, smoothed by 0.1 eV and split by the shells on which its transitions start and end. The shares are those at the coarser mesh's points, by the states' weights in the atoms' spheres.

#### Energy loss and films

A fast electron loses energy in proportion to −Im(1/ε), which peaks at a plasmon, where ε₁ passes through zero. A peak at which ε₁ stays far from zero comes from transitions between bands, and the main plasmon can lie above the range shown. Local fields, which are left out, move such peaks, and transitions above 30 eV count here only by their static part.

A free-standing film of thickness d passes the share |(1 − r²) e^(iδ) / (1 − r² e^(2iδ))|² of the light, with r = (√ε − 1)/(√ε + 1) and δ = 2π √ε d/λ. The table gives it in %, for the mean permittivity.

| Wavelength (nm) | 50 nm | 200 nm | 1000 nm |
| --- | --- | --- | --- |
| 193 | 94.2 | 85.3 | 82.5 |
| 248 | 85.8 | 84.3 | 88.9 |
| 355 | 86.7 | 89.2 | 88.3 |
| 405 | 88.3 | 86.5 | 91.1 |
| 486 | 90.7 | 94.6 | 99.7 |
| 589 | 93.0 | 100.0 | 99.8 |
| 656 | 94.1 | 98.3 | 87.2 |
| 1064 | 97.5 | 87.4 | 92.5 |
| 1550 | 98.8 | 88.9 | 97.9 |
| 2500 | 99.5 | 93.9 | 96.6 |

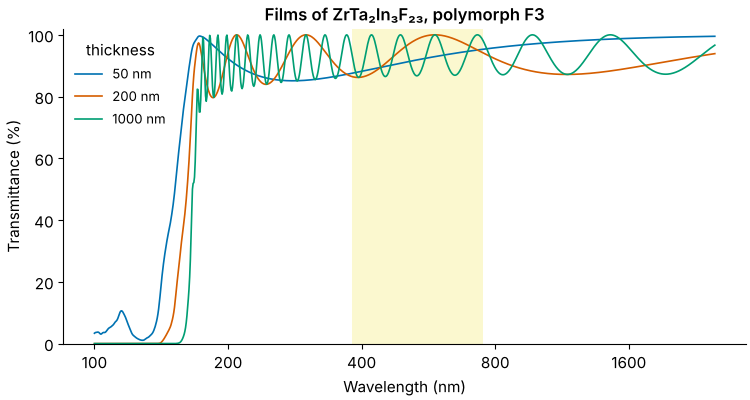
The transmittance of free-standing films of fine grains, with their interference fringes, moved up by 1.49 eV to HSE06's gap. Yellow marks the visible range.

#### Refractive index

Under the gap the principal indices are the roots of the tensor's eigenvalues, and the birefringence is the greatest less the least. The lattice's part, which lowers the index in the infrared, is left out.

| Wavelength (nm) | Least | Middle | Greatest | Mean | Birefringence |
| --- | --- | --- | --- | --- | --- |
| 193 | 1.593 | 1.601 | 1.616 | 1.603 | 0.023 |
| 248 | 1.518 | 1.523 | 1.535 | 1.525 | 0.018 |
| 355 | 1.477 | 1.482 | 1.492 | 1.483 | 0.015 |
| 405 | 1.469 | 1.474 | 1.484 | 1.476 | 0.015 |
| 486 | 1.462 | 1.466 | 1.476 | 1.468 | 0.014 |
| 589 | 1.457 | 1.461 | 1.470 | 1.463 | 0.014 |
| 656 | 1.455 | 1.459 | 1.468 | 1.461 | 0.014 |
| 1064 | 1.449 | 1.453 | 1.463 | 1.455 | 0.013 |
| 1550 | 1.448 | 1.452 | 1.461 | 1.453 | 0.013 |
| 2500 | 1.447 | 1.451 | 1.460 | 1.453 | 0.013 |
| 5000 | 1.446 | 1.450 | 1.460 | 1.452 | 0.013 |

The Abbe number is (n₅₈₉ − 1)/(n₄₈₆ − n₆₅₆) = 0.4627/0.00741 = 62. Infrared phonons and excitons, which are missing, would both lower it.

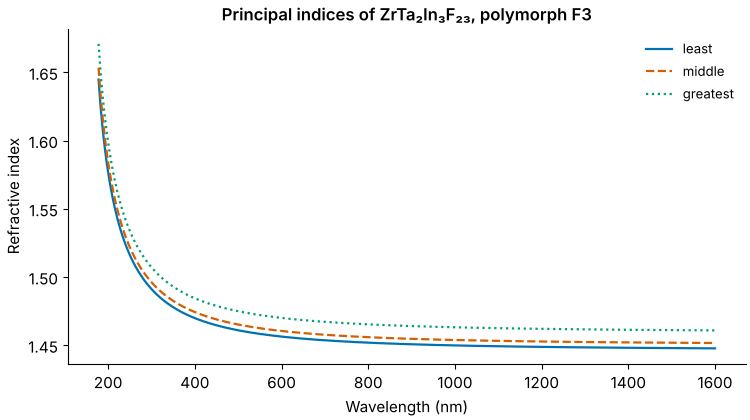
The three principal refractive indices where the crystal doesn't absorb by direct transitions, moved up by 1.49 eV to HSE06's gap. The lattice's part is left out.

Up to 5.30 eV the mean permittivity fits Sellmeier's form n² = 1.3969 + 0.7116 λ²/(λ² − 0.01445), with λ in µm, and misses by 9.1e-05 as a root mean square. From it come the group index, n − λ dn/dλ, and the dispersion of the group velocity, λ³/(2πc²) d²n/dλ². The lattice's part, which turns the dispersion negative in the infrared, is left out.

| Wavelength (nm) | Index | Group index | Dispersion (fs²/mm) |
| --- | --- | --- | --- |
| 248 | 1.525 | 1.713 | 338 |
| 355 | 1.483 | 1.554 | 153 |
| 405 | 1.476 | 1.527 | 123 |
| 486 | 1.468 | 1.502 | 94 |
| 589 | 1.463 | 1.485 | 73 |
| 656 | 1.461 | 1.478 | 64 |
| 1064 | 1.455 | 1.462 | 37 |
| 1550 | 1.454 | 1.456 | 25 |
| 2500 | 1.453 | 1.454 | 15 |

#### Excitons

The gap is indirect, so this is the exciton between the two band edges, and not the one that light makes directly. The band structure's run gave the edges' curvatures along x, y and z, as inverse masses in units of the free electron's: 0.037, 0.037, 0.010 for holes and 1.260, 1.375, 0.094 for electrons. Their means are 0.028 and 0.910, so the reduced mass is μ = 1/(0.028 + 0.910) = 1.066. With the electronic permittivity ε = 2.11, the hydrogen model binds an exciton by 13.606 eV × μ/ε² = 3264 meV, at a radius of 0.529 Å × ε/μ = 1.0 Å. That radius is under 8 Å, the least at which the model is trusted here, so the number only says that the exciton is tightly bound.

#### Error bars

Each value was found again from the coarser mesh's spectrum, and with the gap raised by its own error bar. Its error bar is the root of the sum of the two changes' squares. That covers the sampling of the Brillouin zone alone. The last column has each value with r²SCAN+rVV10's own gap, and so shows how much it hangs on the functional. Neither covers excitons, local fields or the lattice's motion.

|  | Finer mesh | Coarser mesh | Gap raised by its error bar | ± | With no shift |
| --- | --- | --- | --- | --- | --- |
| Mean electronic permittivity after the shift | 2.108 | 2.108 | 2.108 | 0.000 | 2.245 |
| Least principal permittivity | 2.092 | 2.092 | 2.092 | 0.000 | 2.226 |
| Greatest principal permittivity | 2.130 | 2.130 | 2.130 | 0.000 | 2.270 |
| Mean index at 589 nm | 1.4627 | 1.4627 | 1.4625 | 0.0001 | 1.5149 |
| Birefringence at 589 nm without local fields | 0.0137 | 0.0137 | 0.0137 | 0.0000 | 0.0162 |
| Abbe number | 62.4 | 62.4 | 62.5 | 0.1 | 44.1 |
| Energy at which absorption first reaches 1 per µm (eV) | 7.522 | 7.451 | 7.526 | 0.071 | 6.060 |
| Absorption 0.5 eV above the least direct gap (1/µm) | 1.39 | 1.76 | 1.39 | 0.37 | 1.11 |
| Absorption 1 eV above the least direct gap (1/µm) | 7.23 | 7.30 | 7.23 | 0.08 | 5.84 |
| Reflectance at 589 nm (%) | 3.53 | 3.53 | 3.53 | 0.00 | 4.19 |

The error bar of HSE06's gaps is the 0.0039 eV between its two meshes, and covers the mesh alone.

#### Limits

The shift rests on HSE06. Another hybrid can give another gap, which the error bars don't cover.

The exciton's radius is too small for the hydrogen model, so its binding is only a rough size.

Local fields differ between the axes, so they can change the birefringence by far more than its error bar here. A self-consistent response to a field includes them, and this spectrum doesn't.

Gaussians at a few k-points give the absorption just above the edge as separate bumps, and what they spill under the least direct gap is cut from ε₂ but kept in ε₁. So the onset and any thin film's efficiency are rough.



Further known sources of error: the limited number of empty bands.

## Carrier masses of ZrTa2In3F23 (F3)

The bands are VASP's, in r²SCAN, with a Hubbard U where the polymorph has one.

The values are those of state F3-1, which stands for the polymorph.

### The bands

The cell, in Å, is the one relaxed in r²SCAN+rVV10, with 58 atoms. Tensors below are in its Cartesian frame, directions in square brackets are the nearest short multiples of its vectors, within 8°, and k-points are fractions of its reciprocal vectors.

```
    5.2614     0.0014     0.0028
    0.5941     9.7331    -0.0383
    1.1321     0.4881    16.3223
```

The density was found in r²SCAN without spin–orbit coupling, in VASP, with plane waves to 500 eV on a 5×3×2 mesh. rVV10, which serves the forces, is left out.

VASP printed these iterations, with the energy, its change and the residuals:

```
       N       E                     dE             d eps       ncg     rms          rms(c)
DAV:   1    -0.722442787044E+03   -0.72244E+03   -0.13898E+01 17320   0.253E+01    0.768E+01
DAV:   2    -0.722082897932E+03    0.35989E+00   -0.13073E+00 18544   0.113E+01    0.465E+01
DAV:   3    -0.722108555777E+03   -0.25658E-01   -0.56786E-01 18464   0.591E+00    0.229E+00
DAV:   4    -0.722087455139E+03    0.21101E-01   -0.17343E-01 17576   0.431E+00    0.987E-01
DAV:   5    -0.722087853144E+03   -0.39801E-03   -0.27525E-02 18568   0.112E+00    0.108E+00
DAV:   6    -0.722088349817E+03   -0.49667E-03   -0.69043E-03 16912   0.647E-01    0.148E+00
DAV:   7    -0.722087799325E+03    0.55049E-03   -0.27285E-03 14336   0.578E-01    0.137E-01
DAV:   8    -0.722087492280E+03    0.30705E-03   -0.25106E-04  7792   0.223E-01    0.177E-01
DAV:   9    -0.722087462845E+03    0.29435E-04   -0.18304E-04  7888   0.220E-01    0.446E-02
DAV:  10    -0.722087448067E+03    0.14778E-04   -0.99589E-05  7552   0.150E-01    0.302E-02
DAV:  11    -0.722087453801E+03   -0.57337E-05   -0.83737E-05  7552   0.141E-01
   1 F= -.72208745E+03 E0= -.72208745E+03  d E =-.351683E-62
```

Transport needs the bands' slopes within a few kT of each edge, which a uniform mesh smooths over where a valley is narrow. So the levels were found on an 8×4×4 mesh. No band bends sharply enough near an edge to need a finer spacing there. The mesh has 68 distinct k-points. 40 valence and 13 conduction bands come within 1.2 eV of the edges, and BoltzTraP2 fitted each by a Fourier series that reaches 121 Å in real space. The density, the levels and the fit took 9814 s on 16 CPUs (AMD EPYC).

These are the levels in eV that VASP returned at those k-points, beginning with the nearest to either edge. V1 is the highest valence level and C1 the lowest conduction level.

| k | V3 | V2 | V1 | C1 | C2 | C3 |
| --- | --- | --- | --- | --- | --- | --- |
| (0.5, 0, 0) | −1.7401 | −1.7237 | −1.6358 | 4.4007 | 4.5020 | 4.5603 |
| (0, 0, 0) | −1.7240 | −1.7073 | −1.6583 | 3.9579 | 4.4461 | 4.5040 |
| (0.5, 0, 0.25) | −1.7389 | −1.7240 | −1.6359 | 4.4006 | 4.5022 | 4.5600 |
| (0.5, 0, 0.5) | −1.7376 | −1.7245 | −1.6359 | 4.4005 | 4.5022 | 4.5597 |
| (0.5, 0.25, −0.25) | −1.7302 | −1.7229 | −1.6380 | 4.3977 | 4.4999 | 4.5586 |
| (0.5, 0.25, 0) | −1.7330 | −1.7205 | −1.6383 | 4.3979 | 4.4996 | 4.5591 |
| (0.5, 0.25, 0.5) | −1.7296 | −1.7229 | −1.6383 | 4.3976 | 4.5000 | 4.5586 |
| (0, 0, 0.25) | −1.7230 | −1.7072 | −1.6595 | 3.9604 | 4.4495 | 4.5080 |
| (0.5, 0.25, 0.25) | −1.7324 | −1.7204 | −1.6384 | 4.3978 | 4.4996 | 4.5591 |
| (0.375, 0, 0) | −1.7370 | −1.7204 | −1.6390 | 4.3853 | 4.4932 | 4.5628 |
| (0.375, 0, −0.25) | −1.7354 | −1.7213 | −1.6390 | 4.3850 | 4.4929 | 4.5630 |
| (0.375, 0, 0.25) | −1.7351 | −1.7211 | −1.6393 | 4.3849 | 4.4934 | 4.5622 |
| (0.375, 0, 0.5) | −1.7335 | −1.7224 | −1.6395 | 4.3847 | 4.4931 | 4.5625 |
| (0, 0, 0.5) | −1.7219 | −1.7072 | −1.6608 | 3.9629 | 4.4529 | 4.5140 |
| (0.5, 0.5, 0.25) | −1.7279 | −1.7155 | −1.6411 | 4.3948 | 4.4976 | 4.5580 |
| (0.5, 0.5, 0.5) | −1.7261 | −1.7168 | −1.6411 | 4.3945 | 4.4978 | 4.5579 |
| (0.5, 0.5, 0) | −1.7296 | −1.7146 | −1.6412 | 4.3950 | 4.4973 | 4.5579 |
| (0.375, −0.25, 0) | −1.7320 | −1.7178 | −1.6414 | 4.3823 | 4.4919 | 4.5610 |
| (0.375, −0.25, 0.25) | −1.7288 | −1.7204 | −1.6415 | 4.3820 | 4.4923 | 4.5606 |
| (0.375, 0.25, −0.25) | −1.7291 | −1.7187 | −1.6417 | 4.3918 | 4.4952 | 4.5619 |
| (0.375, −0.25, 0.5) | −1.7282 | −1.7204 | −1.6417 | 4.3817 | 4.4921 | 4.5612 |
| (0.375, −0.25, −0.25) | −1.7317 | −1.7178 | −1.6417 | 4.3820 | 4.4917 | 4.5615 |
| (0.375, 0.25, 0) | −1.7314 | −1.7167 | −1.6419 | 4.3919 | 4.4953 | 4.5619 |
| (0.375, 0.25, 0.5) | −1.7273 | −1.7192 | −1.6420 | 4.3917 | 4.4952 | 4.5617 |
| (0.375, 0.25, 0.25) | −1.7300 | −1.7168 | −1.6423 | 4.3918 | 4.4953 | 4.5616 |
| (0.375, 0.5, 0) | −1.7289 | −1.7119 | −1.6448 | 4.3886 | 4.4937 | 4.5606 |
| (0.375, 0.5, 0.5) | −1.7257 | −1.7141 | −1.6449 | 4.3881 | 4.4938 | 4.5607 |
| (0.375, 0.5, −0.25) | −1.7280 | −1.7124 | −1.6449 | 4.3883 | 4.4936 | 4.5607 |
| (0.375, 0.5, 0.25) | −1.7267 | −1.7132 | −1.6450 | 4.3884 | 4.4939 | 4.5604 |
| (0.25, 0, 0) | −1.7313 | −1.7134 | −1.6469 | 4.2737 | 4.4747 | 4.5538 |
| (0.25, 0, −0.25) | −1.7303 | −1.7140 | −1.6471 | 4.2740 | 4.4751 | 4.5623 |
| (0.25, 0, 0.25) | −1.7287 | −1.7147 | −1.6477 | 4.2735 | 4.4748 | 4.5519 |
| (0.25, 0, 0.5) | −1.7274 | −1.7158 | −1.6480 | 4.2738 | 4.4752 | 4.5593 |
| (0.25, −0.25, 0) | −1.7290 | −1.7113 | −1.6496 | 4.3141 | 4.4787 | 4.5608 |
| (0.25, −0.25, 0.25) | −1.7252 | −1.7138 | −1.6500 | 4.3136 | 4.4793 | 4.5607 |
| (0.25, −0.25, −0.25) | −1.7289 | −1.7110 | −1.6501 | 4.3139 | 4.4790 | 4.5625 |
| (0.25, −0.25, 0.5) | −1.7254 | −1.7134 | −1.6504 | 4.3134 | 4.4795 | 4.5625 |
| (0.25, 0.25, 0) | −1.7281 | −1.7101 | −1.6506 | 4.3321 | 4.4852 | 4.5622 |
| (0.25, 0.25, −0.25) | −1.7268 | −1.7112 | −1.6506 | 4.3322 | 4.4850 | 4.5628 |
| (0.25, 0.25, 0.5) | −1.7247 | −1.7119 | −1.6513 | 4.3322 | 4.4848 | 4.5617 |
| (0.25, 0.25, 0.25) | −1.7261 | −1.7107 | −1.6514 | 4.3320 | 4.4849 | 4.5607 |
| (0.25, 0.5, 0) | −1.7266 | −1.7069 | −1.6536 | 4.3641 | 4.4885 | 4.5631 |
| (0.25, 0.5, −0.25) | −1.7266 | −1.7067 | −1.6539 | 4.3641 | 4.4883 | 4.5632 |
| (0.25, 0.5, 0.25) | −1.7240 | −1.7086 | −1.6541 | 4.3637 | 4.4885 | 4.5631 |
| (0.25, 0.5, 0.5) | −1.7240 | −1.7083 | −1.6543 | 4.3637 | 4.4883 | 4.5631 |
| (0.125, 0, 0) | −1.7264 | −1.7086 | −1.6551 | 4.0559 | 4.4547 | 4.5094 |
| (0.125, 0, −0.25) | −1.7259 | −1.7085 | −1.6558 | 4.0581 | 4.4582 | 4.5154 |
| (0.125, 0, 0.25) | −1.7240 | −1.7094 | −1.6562 | 4.0572 | 4.4554 | 4.5110 |
| (0.125, 0, 0.5) | −1.7235 | −1.7093 | −1.6569 | 4.0594 | 4.4588 | 4.5176 |
| (0.125, −0.25, 0) | −1.7247 | −1.7067 | −1.6581 | 4.1625 | 4.4607 | 4.5189 |
| (0.125, −0.25, 0.25) | −1.7217 | −1.7084 | −1.6590 | 4.1632 | 4.4622 | 4.5214 |
| (0.125, 0.25, 0) | −1.7241 | −1.7066 | −1.6591 | 4.1683 | 4.4647 | 4.5092 |
| (0.125, −0.25, −0.25) | −1.7251 | −1.7057 | −1.6591 | 4.1640 | 4.4629 | 4.5245 |
| (0.125, 0.25, −0.25) | −1.7236 | −1.7064 | −1.6597 | 4.1698 | 4.4664 | 4.5134 |
| (0.125, −0.25, 0.5) | −1.7224 | −1.7073 | −1.6600 | 4.1647 | 4.4644 | 4.5278 |
| (0.125, 0.25, 0.25) | −1.7227 | −1.7066 | −1.6603 | 4.1691 | 4.4639 | 4.5098 |
| (0.125, 0.25, 0.5) | −1.7222 | −1.7065 | −1.6610 | 4.1705 | 4.4656 | 4.5138 |
| (0, 0.25, 0) | −1.7221 | −1.7059 | −1.6619 | 4.0827 | 4.4519 | 4.5077 |
| (0.125, 0.5, 0) | −1.7230 | −1.7045 | −1.6625 | 4.3178 | 4.4855 | 4.5558 |
| (0, 0.25, −0.25) | −1.7211 | −1.7062 | −1.6633 | 4.0846 | 4.4546 | 4.5113 |
| (0.125, 0.5, −0.25) | −1.7236 | −1.7033 | −1.6633 | 4.3185 | 4.4853 | 4.5548 |
| (0, 0.25, 0.25) | −1.7221 | −1.7048 | −1.6634 | 4.0845 | 4.4532 | 4.5103 |
| (0.125, 0.5, 0.25) | −1.7209 | −1.7053 | −1.6634 | 4.3178 | 4.4853 | 4.5554 |
| (0.125, 0.5, 0.5) | −1.7217 | −1.7038 | −1.6643 | 4.3186 | 4.4851 | 4.5545 |
| (0, 0.25, 0.5) | −1.7209 | −1.7048 | −1.6647 | 4.0863 | 4.4559 | 4.5144 |
| (0, 0.5, 0) | −1.7208 | −1.7046 | −1.6658 | 4.2883 | 4.4746 | 4.5192 |
| (0, 0.5, 0.25) | −1.7208 | −1.7035 | −1.6671 | 4.2892 | 4.4745 | 4.5213 |
| (0, 0.5, 0.5) | −1.7210 | −1.7023 | −1.6689 | 4.2900 | 4.4743 | 4.5236 |

BoltzTraP2 returned −1.6358 eV for the valence band's top and 3.9579 eV for the conduction band's bottom. Their difference is a gap of 5.594 eV, against 5.556 eV in the run that relaxed the cell, which had rVV10 and other settings. A semilocal gap is too narrow, and a hybrid functional widens it by mixing in exact exchange. In separate runs in our DFT code, the dielectric-dependent hybrid of r²SCAN made this state's gap 4.333 eV wider than r²SCAN did, so for transport the two sides were moved that much further apart. That matters only for carriers that heat excites across it, and leaves the masses as they are.

A series can swing between its points, so 40 further k-points beside the edges were calculated and kept out of the fit:

| k | V1 calculated | V1 fitted | C1 calculated | C1 fitted |
| --- | --- | --- | --- | --- |
| (0.009, −0.007, 0.011) | −1.6583 | −1.6583 | 3.9585 | 3.9584 |
| (0.006, 0.039, −0.028) | −1.6585 | −1.6584 | 3.9615 | 3.9609 |
| (−0.024, 0.024, 0.071) | −1.6582 | −1.6583 | 3.9632 | 3.9623 |
| (−0.044, 0.102, −0.057) | −1.6585 | −1.6586 | 3.9925 | 3.9881 |
| (0.009, −0.007, 0.261) | −1.6595 | −1.6596 | 3.9612 | 3.9610 |
| (0.006, 0.039, 0.222) | −1.6593 | −1.6594 | 3.9634 | 3.9628 |
| (−0.024, 0.024, 0.321) | −1.6599 | −1.6599 | 3.9665 | 3.9656 |
| (−0.044, 0.102, 0.193) | −1.6593 | −1.6593 | 3.9940 | 3.9896 |
| (0.009, −0.007, −0.489) | −1.6608 | −1.6608 | 3.9635 | 3.9634 |
| (0.006, 0.039, 0.472) | −1.6609 | −1.6609 | 3.9664 | 3.9657 |
| (−0.024, 0.024, −0.429) | −1.6605 | −1.6605 | 3.9676 | 3.9666 |
| (−0.044, 0.102, 0.443) | −1.6608 | −1.6608 | 3.9969 | 3.9923 |
| (0.134, −0.007, 0.011) | −1.6547 | −1.6546 | 4.0694 | 4.0698 |
| (0.131, 0.039, −0.028) | −1.6549 | −1.6550 | 4.0691 | 4.0706 |
| (0.101, 0.024, 0.071) | −1.6566 | −1.6565 | 4.0246 | 4.0238 |
| (0.081, 0.102, −0.057) | −1.6579 | −1.6579 | 4.0219 | 4.0208 |
| (0.134, −0.007, 0.261) | −1.6557 | −1.6557 | 4.0707 | 4.0711 |
| (0.131, 0.039, 0.222) | −1.6559 | −1.6559 | 4.0698 | 4.0714 |
| (0.101, 0.024, 0.321) | −1.6578 | −1.6579 | 4.0270 | 4.0262 |
| (0.081, 0.102, 0.193) | −1.6587 | −1.6587 | 4.0226 | 4.0215 |
| (0.384, −0.007, 0.011) | −1.6386 | −1.6386 | 4.3877 | 4.3881 |
| (0.381, 0.039, −0.028) | −1.6388 | −1.6388 | 4.3884 | 4.3886 |
| (0.351, 0.024, 0.071) | −1.6403 | −1.6404 | 4.3768 | 4.3757 |
| (0.331, 0.102, −0.057) | −1.6420 | −1.6421 | 4.3711 | 4.3693 |
| (−0.491, −0.007, 0.011) | −1.6359 | −1.6358 | 4.4007 | 4.4007 |
| (−0.494, 0.039, −0.028) | −1.6359 | −1.6359 | 4.4006 | 4.4006 |
| (0.476, 0.024, 0.071) | −1.6361 | −1.6360 | 4.4004 | 4.4005 |
| (0.456, 0.102, −0.057) | −1.6366 | −1.6367 | 4.3998 | 4.3999 |
| (−0.491, −0.007, 0.261) | −1.6359 | −1.6359 | 4.4006 | 4.4006 |
| (−0.494, 0.039, 0.222) | −1.6359 | −1.6360 | 4.4005 | 4.4005 |
| (0.476, 0.024, 0.321) | −1.6361 | −1.6361 | 4.4002 | 4.4004 |
| (0.456, 0.102, 0.193) | −1.6369 | −1.6369 | 4.3996 | 4.3999 |
| (−0.491, −0.007, −0.489) | −1.6360 | −1.6359 | 4.4004 | 4.4005 |
| (−0.494, 0.039, 0.472) | −1.6361 | −1.6360 | 4.4003 | 4.4004 |
| (0.476, 0.024, −0.429) | −1.6360 | −1.6361 | 4.4002 | 4.4003 |
| (0.456, 0.102, 0.443) | −1.6368 | −1.6369 | 4.3995 | 4.3997 |
| (−0.491, 0.243, −0.239) | −1.6379 | −1.6379 | 4.3975 | 4.3975 |
| (−0.494, 0.289, −0.278) | −1.6387 | −1.6387 | 4.3967 | 4.3967 |
| (0.476, 0.274, −0.179) | −1.6386 | −1.6386 | 4.3979 | 4.3977 |
| (0.456, 0.352, −0.307) | −1.6403 | −1.6403 | 4.3963 | 4.3959 |

Over all the bands, weighted by how near each level is to its edge, the root mean square miss is 0.8 meV. The series doesn't overshoot the calculated edges.

### Valleys and band edges

A valley is a minimum of a band's distance from the gap. Minima with a barrier of under 15 meV between them count as one valley, which is placed at a point of symmetry if it holds one, and its depth is that of its lowest point. These lie within 0.3 eV of their edge. Copies are those that symmetry makes, less any that are joined in that way, and more copies or bands hold more carriers at the same energy.

| Carriers | k | Depth (eV) | Copies | Bands |
| --- | --- | --- | --- | --- |
| holes | (0.5, 0, 0) | 0.000 | 1 | 1 |
| holes | (0, 0.5, 0.5) | 0.067 | 1 | 1 |
| holes | (0, 0.5, 0) | 0.084 | 1 | 1 |
| holes | (0.5, 0.5, 0) | 0.202 | 1 | 1 |
| holes | (0.5, 0.5, 0) | 0.236 | 1 | 1 |
| holes | (0.5, 0.5, 0) | 0.255 | 1 | 1 |
| electrons | (0, 0, 0) | 0.000 | 1 | 1 |

The highest valence band is 0.03 eV wide among the calculated points, and the lowest conduction band 0.44 eV.

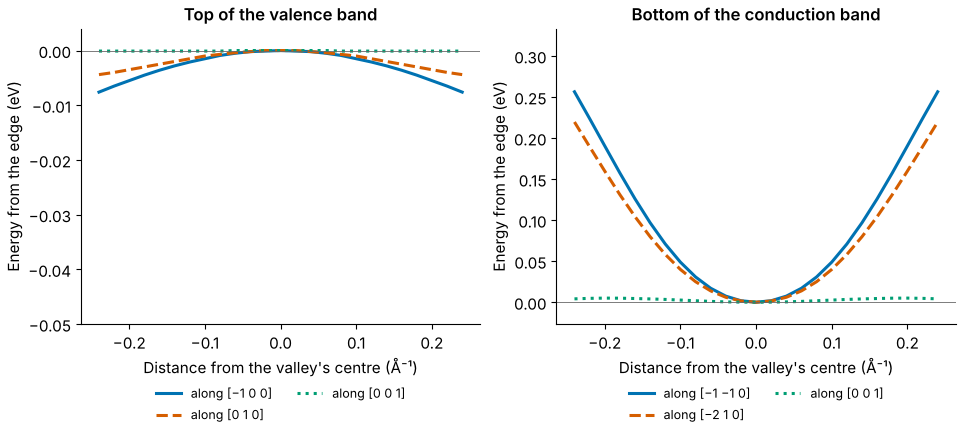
The interpolated bands of ZrTa2In3F23 (F3) near each edge, in r²SCAN, along the three principal axes of that side's conductivity. Thick lines are the band at the edge, and thin ones any of the next three that come into view. The two panels have their own scales.

The band at the holes' edge, in eV from that edge, through k = (0.5, 0, 0):

| Distance (Å⁻¹) | Along [−1 0 0] | Along [0 1 0] | Along [0 0 1] |
| --- | --- | --- | --- |
| −0.24 | −0.0076 | −0.0044 | −0.0001 |
| −0.22 | −0.0065 | −0.0040 | −0.0001 |
| −0.20 | −0.0055 | −0.0035 | −0.0001 |
| −0.18 | −0.0045 | −0.0030 | −0.0001 |
| −0.16 | −0.0036 | −0.0025 | −0.0001 |
| −0.14 | −0.0028 | −0.0020 | −0.0001 |
| −0.12 | −0.0021 | −0.0015 | −0.0001 |
| −0.10 | −0.0015 | −0.0010 | −0.0001 |
| −0.08 | −0.0009 | −0.0007 | −0.0001 |
| −0.06 | −0.0005 | −0.0004 | 0.0000 |
| −0.04 | −0.0002 | −0.0002 | 0.0000 |
| −0.02 | −0.0001 | 0.0000 | 0.0000 |
| 0.00 | 0.0000 | 0.0000 | 0.0000 |
| 0.02 | −0.0001 | 0.0000 | 0.0000 |
| 0.04 | −0.0002 | −0.0002 | 0.0000 |
| 0.06 | −0.0005 | −0.0004 | 0.0000 |
| 0.08 | −0.0009 | −0.0007 | −0.0001 |
| 0.10 | −0.0015 | −0.0010 | −0.0001 |
| 0.12 | −0.0021 | −0.0015 | −0.0001 |
| 0.14 | −0.0028 | −0.0020 | −0.0001 |
| 0.16 | −0.0036 | −0.0025 | −0.0001 |
| 0.18 | −0.0045 | −0.0030 | −0.0001 |
| 0.20 | −0.0055 | −0.0035 | −0.0001 |
| 0.22 | −0.0065 | −0.0040 | −0.0001 |
| 0.24 | −0.0076 | −0.0044 | −0.0001 |

Its rise is its mean move away from the gap at ±0.04 Å⁻¹, and a parabola has m/mₑ = 3.81 eV Å² × k² over that rise. These masses are the fitted series' at this one point, and the next section's average over all the warm carriers.

| Along | Rise (meV) | Mass (mₑ) |
| --- | --- | --- |
| [−1 0 0] | 0.20 | flat |
| [0 1 0] | 0.20 | flat |
| [0 0 1] | 0.00 | flat |

The band at the electrons' edge, in eV from that edge, through k = (0, 0, 0):

| Distance (Å⁻¹) | Along [−1 −1 0] | Along [−2 1 0] | Along [0 0 1] |
| --- | --- | --- | --- |
| −0.24 | 0.2563 | 0.2195 | 0.0041 |
| −0.22 | 0.2237 | 0.1894 | 0.0047 |
| −0.20 | 0.1904 | 0.1597 | 0.0050 |
| −0.18 | 0.1574 | 0.1310 | 0.0049 |
| −0.16 | 0.1259 | 0.1042 | 0.0045 |
| −0.14 | 0.0968 | 0.0798 | 0.0040 |
| −0.12 | 0.0709 | 0.0582 | 0.0034 |
| −0.10 | 0.0488 | 0.0399 | 0.0026 |
| −0.08 | 0.0308 | 0.0250 | 0.0018 |
| −0.06 | 0.0170 | 0.0138 | 0.0010 |
| −0.04 | 0.0074 | 0.0060 | 0.0004 |
| −0.02 | 0.0018 | 0.0015 | 0.0001 |
| 0.00 | 0.0000 | 0.0000 | 0.0000 |
| 0.02 | 0.0018 | 0.0015 | 0.0001 |
| 0.04 | 0.0074 | 0.0060 | 0.0004 |
| 0.06 | 0.0170 | 0.0138 | 0.0010 |
| 0.08 | 0.0308 | 0.0250 | 0.0018 |
| 0.10 | 0.0488 | 0.0399 | 0.0026 |
| 0.12 | 0.0709 | 0.0582 | 0.0034 |
| 0.14 | 0.0968 | 0.0798 | 0.0040 |
| 0.16 | 0.1259 | 0.1042 | 0.0045 |
| 0.18 | 0.1574 | 0.1310 | 0.0049 |
| 0.20 | 0.1904 | 0.1597 | 0.0050 |
| 0.22 | 0.2237 | 0.1894 | 0.0047 |
| 0.24 | 0.2563 | 0.2195 | 0.0041 |

Its rises and masses are found in the same way. A rise that is smaller than the fit's miss gives only a rough mass.

| Along | Rise (meV) | Mass (mₑ) |
| --- | --- | --- |
| [−1 −1 0] | 7.40 | 0.82 |
| [−2 1 0] | 6.00 | 1.0 |
| [0 0 1] | 0.40 | 15 |

### Effective masses

The mass that counts for conduction averages over every valley and band that the carriers occupy. With one time τ between collisions, σ = ne²τ/m, so the calculated σ/τ and n give the tensor 1/m without any knowledge of τ.

For holes at 300 K, BoltzTraP2 returned these densities and conductivities, with σ/τ in 10¹⁶ S/(m s):

| Fermi level into the band (eV) | Holes per cm³ | xx | xy | xz | yy | yz | zz |
| --- | --- | --- | --- | --- | --- | --- | --- |
| −0.310 | 1.01×10¹⁶ | 0.0003 | 0.0000 | 0.0000 | 0.0001 | 0.0000 | 0.0000 |
| −0.290 | 2.19×10¹⁶ | 0.0006 | 0.0000 | 0.0000 | 0.0001 | 0.0000 | 0.0000 |
| −0.270 | 4.74×10¹⁶ | 0.0013 | 0.0000 | 0.0000 | 0.0003 | 0.0000 | 0.0000 |
| −0.250 | 1.03×10¹⁷ | 0.0028 | 0.0000 | 0.0000 | 0.0007 | 0.0000 | 0.0001 |
| −0.230 | 2.23×10¹⁷ | 0.0061 | 0.0001 | 0.0000 | 0.0015 | 0.0000 | 0.0002 |
| −0.210 | 4.82×10¹⁷ | 0.0132 | 0.0002 | 0.0000 | 0.0033 | 0.0000 | 0.0005 |
| −0.190 | 1.05×10¹⁸ | 0.0286 | 0.0004 | 0.0001 | 0.0072 | 0.0000 | 0.0011 |
| −0.170 | 2.27×10¹⁸ | 0.0619 | 0.0008 | 0.0001 | 0.0155 | 0.0000 | 0.0023 |
| −0.150 | 4.91×10¹⁸ | 0.1340 | 0.0018 | 0.0003 | 0.0335 | 0.0000 | 0.0051 |
| −0.130 | 1.06×10¹⁹ | 0.2893 | 0.0039 | 0.0007 | 0.0724 | 0.0001 | 0.0110 |
| −0.110 | 2.29×10¹⁹ | 0.6216 | 0.0085 | 0.0015 | 0.1556 | 0.0001 | 0.0237 |
| −0.090 | 4.92×10¹⁹ | 1.3219 | 0.0181 | 0.0032 | 0.3316 | 0.0003 | 0.0508 |

Between those rows, the 1.0×10¹⁷ holes per cm³ of a net doping of 10¹⁷ have this σ/τ, in the same unit:

```
    0.002736     0.000037     0.000007
    0.000037     0.000684     0.000001
    0.000007     0.000001     0.000103
```

Dividing by ne²/mₑ = 0.2818, also in that unit, gives 1/m in 1/mₑ:

```
    0.00971     0.00013     0.00002
    0.00013     0.00243     0.00000
    0.00002     0.00000     0.00037
```

Its principal masses are over 30 along [1 0 0], over 30 along [0 1 0] and over 30 along [0 0 1]. The conductivity mass of grains side by side is their harmonic mean, 240 mₑ, which says only that the band is flat and its carriers are localised. The Fermi level lies 0.251 eV from the edge, inside the gap, where one parabolic band of free electrons would hold 1.54×10¹⁵ per cm³. The density-of-states mass is therefore (1.00×10¹⁷/1.54×10¹⁵)^(2/3) = 16.1 mₑ.

With four different tenths of the k-points left out of the fit, though never the two at the edges, the conductivity mass is 240.1, 240.0, 240.3 and 239.5. Its largest change, 0.43 mₑ, is taken as the error from the sampling.

For electrons at 300 K, BoltzTraP2 returned these densities and conductivities, with σ/τ in 10¹⁶ S/(m s):

| Fermi level into the band (eV) | Electrons per cm³ | xx | xy | xz | yy | yz | zz |
| --- | --- | --- | --- | --- | --- | --- | --- |
| −0.220 | 1.06×10¹⁶ | 0.0345 | 0.0033 | 0.0000 | 0.0364 | −0.0001 | 0.0001 |
| −0.200 | 2.30×10¹⁶ | 0.0747 | 0.0072 | 0.0000 | 0.0789 | −0.0003 | 0.0002 |
| −0.180 | 4.98×10¹⁶ | 0.1618 | 0.0155 | 0.0000 | 0.1709 | −0.0007 | 0.0005 |
| −0.160 | 1.08×10¹⁷ | 0.3506 | 0.0336 | 0.0000 | 0.3703 | −0.0014 | 0.0011 |
| −0.140 | 2.34×10¹⁷ | 0.7591 | 0.0729 | 0.0000 | 0.8019 | −0.0031 | 0.0023 |
| −0.120 | 5.05×10¹⁷ | 1.6414 | 0.1575 | 0.0001 | 1.7341 | −0.0067 | 0.0049 |
| −0.100 | 1.09×10¹⁸ | 3.5395 | 0.3396 | 0.0002 | 3.7400 | −0.0144 | 0.0106 |
| −0.080 | 2.33×10¹⁸ | 7.5872 | 0.7276 | 0.0005 | 8.0197 | −0.0309 | 0.0224 |
| −0.060 | 4.94×10¹⁸ | 16.0643 | 1.5389 | 0.0010 | 16.9919 | −0.0655 | 0.0463 |
| −0.040 | 1.02×10¹⁹ | 33.1870 | 3.1726 | 0.0023 | 35.1529 | −0.1356 | 0.0906 |
| −0.020 | 2.02×10¹⁹ | 65.5404 | 6.2419 | 0.0052 | 69.6112 | −0.2690 | 0.1620 |
| 0.000 | 3.71×10¹⁹ | 120.4480 | 11.4022 | 0.0113 | 128.5320 | −0.4979 | 0.2525 |
| +0.020 | 6.22×10¹⁹ | 201.3090 | 18.9057 | 0.0222 | 216.3620 | −0.8403 | 0.3338 |
| +0.040 | 9.45×10¹⁹ | 304.0560 | 28.3126 | 0.0385 | 329.8630 | −1.2843 | 0.3800 |

Between those rows, the 1.0×10¹⁷ electrons per cm³ of a net doping of 10¹⁷ have this σ/τ, in the same unit:

```
    0.3250     0.0312     0.0000
    0.0312     0.3434    -0.0013
    0.0000    -0.0013     0.0010
```

Dividing by ne²/mₑ = 0.2818, also in that unit, gives 1/m in 1/mₑ:

```
    1.153     0.111     0.000
    0.111     1.218    -0.005
    0.000    -0.005     0.003
```

Its principal masses are 0.77 along [1 1 0], 0.93 along [2 −1 0] and over 30 along [0 0 1]. The conductivity mass of grains side by side is their harmonic mean, 1.26 mₑ. The Fermi level lies 0.162 eV from the edge, inside the gap, where one parabolic band of free electrons would hold 4.77×10¹⁶ per cm³. The density-of-states mass is therefore (1.00×10¹⁷/4.77×10¹⁶)^(2/3) = 1.64 mₑ.

With four different tenths of the k-points left out of the fit, though never the two at the edges, the conductivity mass is 1.256, 1.257, 1.258 and 1.250. Its largest change, 0.013 mₑ, is taken as the error from the sampling. BoltzTraP2's four fits and sums, for both carriers, took 35 s on 4 CPUs (AMD EPYC).

Hotter carriers reach further from the edge, where a band is no longer a parabola and other valleys begin:

| Carriers | T (K) | Lightest | Middle | Heaviest | Conductivity mass | Density-of-states mass |
| --- | --- | --- | --- | --- | --- | --- |
| holes | 300 | over 30 | over 30 | over 30 | over 30 | 16.1 |
| holes | 600 | over 30 | over 30 | over 30 | over 30 | 11.7 |
| holes | 900 | over 30 | over 30 | over 30 | over 30 | 9.79 |
| electrons | 300 | 0.768 | 0.934 | over 30 | 1.26 | 1.64 |
| electrons | 600 | 0.811 | 0.990 | over 30 | 1.34 | 1.34 |
| electrons | 900 | 0.974 | 1.19 | over 30 | 1.60 | 1.25 |

### The undoped crystal

A band holds carriers as N = 2(m kT/2πħ²)^(3/2) levels at its edge would, with m the density-of-states mass above. Heat then excites nᵢ = √(N_c N_v) exp(−E_g/2kT) of each kind. The gap is 5.594 + 4.333 = 9.927 eV, with the correction from the dielectric-dependent hybrid of r²SCAN, and is kept at its value for atoms at rest. Hybrids differ in how much exact exchange they mix in, and so in the gap. In the calculation of this polymorph's optics, HSE06 widens it by 7.049 − 5.554 = 1.495 eV. That would multiply nᵢ at 300 K by exp((4.333 − 1.495) eV/2kT), which is about 6.9×10²³, and shows how uncertain nᵢ is.

| T (K) | N_c (per cm³) | N_v (per cm³) | E_g/2kT | nᵢ (per cm³) | Fermi level above the valence top (eV) |
| --- | --- | --- | --- | --- | --- |
| 300 | 5.26×10¹⁹ | 1.63×10²¹ | 191.99 | 1.22×10⁻⁶³ | 5.008 |
| 600 | 1.10×10²⁰ | 2.85×10²¹ | 96.00 | 1.14×10⁻²¹ | 5.047 |
| 900 | 1.82×10²⁰ | 4.00×10²¹ | 64.00 | 1.37×10⁻⁷ | 5.083 |

### The Hall effect

With one kind of carrier alone, a Hall measurement gives n/r in place of the carriers' density n. With one time between collisions, the factor r is 1 for a single parabolic band, and departs from it where bands are warped or where light and heavy carriers conduct together. The sums were taken on a mesh of 99×49×33. For each carrier, S is the sum of v²(−∂f/∂E) along an axis, in 1/mₑ, and A is that of the slopes times the band's curvature in the plane of two axes, in 1/mₑ². For a field along axis 3, r₃ = A₁₂/(S₁S₂), and likewise for the others. None is given where the carriers would have to move along an axis with a mass over 3, since they would hop. A time that changes with energy would raise r. The fit and these sums took 18 s on 16 CPUs (AMD EPYC).

For electrons, axes 1, 2 and 3 lie along [−1 −1 0], [−2 1 0] and [0 0 1].

| T (K) | Per cm³ | S₁ | S₂ | S₃ | A₂₃ | A₁₃ | A₁₂ | r₃ |
| --- | --- | --- | --- | --- | --- | --- | --- | --- |
| 300 | 10¹⁷ | 1.302 | 1.070 | 0.003474 | 0.003995 | 0.004847 | 1.394 | 1.00 |
| 300 | 10¹⁹ | 1.303 | 1.072 | 0.003139 | 0.003643 | 0.004415 | 1.398 | 1.00 |
| 300 | 10²⁰ | 1.306 | 1.075 | 0.001342 | 0.001680 | 0.002019 | 1.404 | 1.00 |
| 600 | 10¹⁷ | 1.231 | 1.012 | 0.001493 | 0.001792 | 0.002157 | 1.278 | 1.03 |
| 600 | 10¹⁹ | 1.228 | 1.009 | 0.001411 | 0.001701 | 0.002045 | 1.273 | 1.03 |
| 600 | 10²⁰ | 1.190 | 0.9768 | 8.568×10⁻⁴ | 0.001066 | 0.001270 | 1.209 | 1.04 |
| 900 | 10¹⁷ | 1.025 | 0.8436 | 8.553×10⁻⁴ | 9.928×10⁻⁴ | 0.001186 | 1.011 | 1.17 |
| 900 | 10¹⁹ | 1.019 | 0.8385 | 8.248×10⁻⁴ | 9.562×10⁻⁴ | 0.001141 | 1.003 | 1.17 |
| 900 | 10²⁰ | 0.9565 | 0.7874 | 6.050×10⁻⁴ | 6.843×10⁻⁴ | 8.109×10⁻⁴ | 0.9194 | 1.22 |

### Limits

A mass's error bar is its largest change when a tenth of the k-points is left out of the fit. That covers the sampling alone, and not the functional or the model. Along [0 0 1] the electrons' mass is over 3, so their motion that way would be by hopping, and band transport's values along it aren't to be believed. No Boltzmann mobility is given for holes. The holes' conductivity mass is over 3 electron masses, so they would go only about an atomic spacing between collisions, and band transport doesn't describe them. No Boltzmann mobility is given for electrons. It would need the static permittivity and the elastic constants of this cell from DFT. Whether the crystal can be doped is a question for its defects.

## Thermoelectric transport in ZrTa2In3F23 (F3)

The bands are VASP's, in r²SCAN, with a Hubbard U where the polymorph has one.

The values are those of state F3-1, which stands for the polymorph. The bands, and any rates of scattering, are those of the calculation of the carriers.

### From the bands alone

The Seebeck coefficient S is the mean entropy that a carrier takes with it, over its charge. It depends on how the time between collisions changes with energy, and not on its size, so with few carriers, all of one kind, the bands nearly settle it. Rigid bands are filled to each doping. Two simple models show how much it hangs on the scattering: one time for all carriers, and a rate in proportion to the density of states, as sound waves give. σ/τ is the conductivity for each second of that one time. A mean S is tr(σS)/tr σ, in which each direction counts by its conductivity, so off-diagonal terms can put it outside the three entries shown. The second model's rate can turn the sign of S, which is that model's doing and no prediction. Where heat excites about as many carriers as the doping gives, electrons and holes cancel in S, which then hangs on the gap and on the ratio of their times.

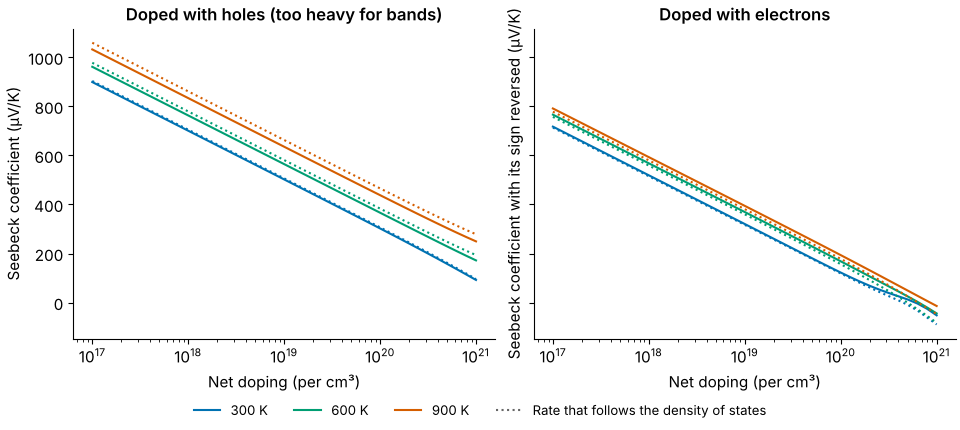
The Seebeck coefficient of ZrTa2In3F23 (F3) from its bands alone, for grains side by side. Solid lines give every carrier the same time between collisions, and dotted ones a rate of scattering in proportion to the density of states. Where the carriers are too heavy for bands, the values are only formal.

With holes, which are too heavy for band transport, so that these are formal values, BoltzTraP2's sums give the following, with S in μV/K:

| T (K) | Net doping per cm³ | Fermi level into the band (eV) | S xx | S yy | S zz | Mean S | Mean S in the second model | σ/τ (S/(m s)) |
| --- | --- | --- | --- | --- | --- | --- | --- | --- |
| 300 | 10¹⁷ | −0.251 | +892 | +914 | +999 | +899 | +903 | 1.17×10¹³ |
| 300 | 3×10¹⁷ | −0.222 | +797 | +819 | +905 | +804 | +809 | 3.52×10¹³ |
| 300 | 10¹⁸ | −0.191 | +693 | +716 | +801 | +701 | +705 | 1.17×10¹⁴ |
| 300 | 3×10¹⁸ | −0.163 | +598 | +621 | +706 | +606 | +610 | 3.52×10¹⁴ |
| 300 | 10¹⁹ | −0.132 | +495 | +517 | +603 | +502 | +506 | 1.17×10¹⁵ |
| 300 | 3×10¹⁹ | −0.103 | +400 | +422 | +508 | +407 | +412 | 3.49×10¹⁵ |
| 300 | 10²⁰ | −0.071 | +294 | +318 | +404 | +302 | +307 | 1.14×10¹⁶ |
| 300 | 3×10²⁰ | −0.041 | +196 | +222 | +308 | +205 | +209 | 3.18×10¹⁶ |
| 300 | 10²¹ | −0.002 | +78 | +118 | +203 | +92 | +96 | 8.06×10¹⁶ |
| 600 | 10¹⁷ | −0.530 | +954 | +976 | +1006 | +961 | +978 | 5.69×10¹² |
| 600 | 3×10¹⁷ | −0.474 | +859 | +882 | +911 | +867 | +883 | 1.71×10¹³ |
| 600 | 10¹⁸ | −0.411 | +755 | +778 | +807 | +763 | +779 | 5.69×10¹³ |
| 600 | 3×10¹⁸ | −0.355 | +661 | +683 | +713 | +668 | +685 | 1.71×10¹⁴ |
| 600 | 10¹⁹ | −0.292 | +557 | +579 | +609 | +565 | +581 | 5.68×10¹⁴ |
| 600 | 3×10¹⁹ | −0.235 | +462 | +485 | +514 | +470 | +487 | 1.70×10¹⁵ |
| 600 | 10²⁰ | −0.172 | +358 | +381 | +410 | +366 | +383 | 5.57×10¹⁵ |
| 600 | 3×10²⁰ | −0.113 | +264 | +287 | +313 | +272 | +290 | 1.60×10¹⁶ |
| 600 | 10²¹ | −0.043 | +164 | +186 | +203 | +172 | +194 | 4.60×10¹⁶ |
| 900 | 10¹⁷ | −0.822 | +1023 | +1059 | +1031 | +1032 | +1060 | 4.26×10¹² |
| 900 | 3×10¹⁷ | −0.737 | +928 | +964 | +936 | +938 | +965 | 1.28×10¹³ |
| 900 | 10¹⁸ | −0.643 | +825 | +860 | +833 | +834 | +861 | 4.26×10¹³ |
| 900 | 3×10¹⁸ | −0.558 | +730 | +766 | +738 | +739 | +766 | 1.28×10¹⁴ |
| 900 | 10¹⁹ | −0.464 | +626 | +662 | +634 | +635 | +663 | 4.26×10¹⁴ |
| 900 | 3×10¹⁹ | −0.379 | +532 | +568 | +539 | +541 | +568 | 1.27×10¹⁵ |
| 900 | 10²⁰ | −0.285 | +429 | +465 | +435 | +438 | +465 | 4.21×10¹⁵ |
| 900 | 3×10²⁰ | −0.197 | +336 | +372 | +340 | +345 | +373 | 1.24×10¹⁶ |
| 900 | 10²¹ | −0.096 | +241 | +277 | +234 | +250 | +279 | 3.85×10¹⁶ |

With four different tenths of the k-points left out of the fit, the mean S at 300 K and 10¹⁹ holes per cm³ is +502.0, +502.0, +501.9 and +502.2.

With electrons, BoltzTraP2's sums give the following, with S in μV/K:

| T (K) | Net doping per cm³ | Fermi level into the band (eV) | S xx | S yy | S zz | Mean S | Mean S in the second model | σ/τ (S/(m s)) |
| --- | --- | --- | --- | --- | --- | --- | --- | --- |
| 300 | 10¹⁷ | −0.162 | −715 | −720 | −619 | −717 | −713 | 2.23×10¹⁵ |
| 300 | 3×10¹⁷ | −0.134 | −621 | −625 | −524 | −623 | −619 | 6.69×10¹⁵ |
| 300 | 10¹⁸ | −0.102 | −517 | −521 | −420 | −519 | −515 | 2.23×10¹⁶ |
| 300 | 3×10¹⁸ | −0.073 | −422 | −427 | −325 | −424 | −420 | 6.70×10¹⁶ |
| 300 | 10¹⁹ | −0.041 | −318 | −323 | −221 | −320 | −317 | 2.23×10¹⁷ |
| 300 | 3×10¹⁹ | −0.007 | −223 | −228 | −125 | −225 | −222 | 6.71×10¹⁷ |
| 300 | 10²⁰ | +0.043 | −120 | −124 | −21 | −122 | −119 | 2.24×10¹⁸ |
| 300 | 3×10²⁰ | +0.139 | −41 | −43 | +39 | −42 | −30 | 6.17×10¹⁸ |
| 300 | 10²¹ | +0.336 | +28 | +86 | −65 | +52 | +89 | 6.44×10¹⁸ |
| 600 | 10¹⁷ | −0.362 | −765 | −767 | −672 | −766 | −757 | 2.11×10¹⁵ |
| 600 | 3×10¹⁷ | −0.305 | −671 | −673 | −578 | −672 | −662 | 6.32×10¹⁵ |
| 600 | 10¹⁸ | −0.243 | −567 | −569 | −474 | −568 | −559 | 2.11×10¹⁶ |
| 600 | 3×10¹⁸ | −0.186 | −472 | −474 | −379 | −473 | −464 | 6.32×10¹⁶ |
| 600 | 10¹⁹ | −0.122 | −368 | −370 | −275 | −369 | −360 | 2.10×10¹⁷ |
| 600 | 3×10¹⁹ | −0.061 | −273 | −275 | −179 | −274 | −264 | 6.27×10¹⁷ |
| 600 | 10²⁰ | +0.019 | −168 | −169 | −72 | −168 | −157 | 2.04×10¹⁸ |
| 600 | 3×10²⁰ | +0.126 | −73 | −69 | +3 | −71 | −52 | 5.30×10¹⁸ |
| 600 | 10²¹ | +0.308 | +27 | +65 | −311 | +44 | +82 | 6.49×10¹⁸ |
| 900 | 10¹⁷ | −0.582 | −793 | −790 | −740 | −791 | −778 | 1.76×10¹⁵ |
| 900 | 3×10¹⁷ | −0.497 | −698 | −695 | −645 | −697 | −684 | 5.27×10¹⁵ |
| 900 | 10¹⁸ | −0.404 | −594 | −592 | −541 | −593 | −580 | 1.76×10¹⁶ |
| 900 | 3×10¹⁸ | −0.318 | −500 | −497 | −447 | −498 | −485 | 5.26×10¹⁶ |
| 900 | 10¹⁹ | −0.223 | −396 | −393 | −344 | −394 | −381 | 1.75×10¹⁷ |
| 900 | 3×10¹⁹ | −0.134 | −301 | −298 | −253 | −299 | −285 | 5.17×10¹⁷ |
| 900 | 10²⁰ | −0.028 | −196 | −191 | −165 | −194 | −178 | 1.64×10¹⁸ |
| 900 | 3×10²⁰ | +0.093 | −100 | −91 | −153 | −95 | −76 | 4.09×10¹⁸ |
| 900 | 10²¹ | +0.267 | +1 | +28 | −307 | +14 | +47 | 5.99×10¹⁸ |

With four different tenths of the k-points left out of the fit, the mean S at 300 K and 10¹⁹ electrons per cm³ is −319.9, −319.5, −319.8 and −318.1.

### Limits

The error bar on a Seebeck coefficient from the bands alone is its largest change when a tenth of the k-points is left out of the fit. That covers the sampling alone, and not the functional or the model. Along [0 0 1] the electrons' mass is over 3, so their motion that way would be by hopping, and band transport's values along it aren't to be believed. No power factor is given for holes. The holes' conductivity mass is over 3 electron masses, so they would go only about an atomic spacing between collisions, and band transport doesn't describe them. No power factor is given for electrons. It would need the static permittivity and the elastic constants of this cell from DFT. The holes are so heavy that they may hop, and the Seebeck coefficient of a band then doesn't apply. The bands are taken as rigid, and as they are at 0 K. Whether the crystal can be doped so far, or survives these temperatures, isn't decided here.
